# Simulated properties of Dy5Al2N3F12, polymorph S2

The nominal charges in Dy5Al2N3F12 are Dy +3, Al +3, N -3 and F -1. A structure search gave the polymorphs and their orderings their names. “The learned potential” is the interatomic potential of that search. Our DFT code, like VASP, is a plane-wave DFT code. These logs supplement a report on the compound, whose other calculations supply the inputs that aren't derived here.

S2, an ordered state, as relaxed in r²SCAN+rVV10 with no U, in fractional coordinates:
P1; a 5.560, b 7.791, c 13.910, α 75.2, β 89.1, γ 86.3
Dy 0.062 0.996 0.107
Dy 0.556 0.095 0.903
Dy 0.859 0.947 0.365
Dy 0.422 0.800 0.541
Dy 0.912 0.436 0.453
Dy 0.402 0.249 0.631
Dy 0.305 0.743 0.818
Dy 0.793 0.582 0.183
Dy 0.848 0.515 0.740
Dy 0.329 0.286 0.276
Al 0.848 0.723 0.946
Al 0.343 0.670 0.057
Al 0.063 0.325 0.944
Al 0.562 0.266 0.072
N 0.998 0.563 0.884
N 0.485 0.455 0.125
N 0.314 0.186 0.013
N 0.812 0.192 0.002
N 0.017 0.736 0.058
N 0.519 0.784 0.946
F 0.482 0.035 0.395
F 0.139 0.736 0.443
F 0.724 0.225 0.547
F 0.296 0.366 0.472
F 0.603 0.767 0.697
F 0.152 0.693 0.671
F 0.790 0.882 0.526
F 0.044 0.411 0.615
F 0.121 0.283 0.819
F 0.626 0.122 0.206
F 0.008 0.188 0.391
F 0.640 0.413 0.332
F 0.850 0.818 0.243
F 0.362 0.033 0.764
F 0.271 0.031 0.581
F 0.096 0.519 0.304
F 0.563 0.520 0.604
F 0.667 0.686 0.421
F 0.171 0.026 0.260
F 0.684 0.250 0.748
F 0.437 0.792 0.146
F 0.941 0.920 0.856
F 0.507 0.483 0.828
F 0.002 0.334 0.182
Dy has 5 to 8 N/F at 2.14–2.60 Å (uncounted ones from 2.62); Al has 4 N/F at 1.81–1.93 Å.
By those neighbours, the Dy polyhedra share corners, edges and faces with one another and form a three-dimensional network; the Al polyhedra share corners with one another and form chains. All the bonds between cations and anions together form a three-dimensional network.

A calculation below may use another cell or other axes, or relax the structure again.

## Magnetism of Dy5Al2N3F12, polymorph S2

These runs look for the magnetic ground state. They fix a Hubbard U, try several fillings of the open shells, and go on to compare spin orders where there are any to compare.

Starting structure, polymorph S2, as r²SCAN+rVV10 relaxed it
atoms  volume (Å³ an atom)
44     13.213

Our DFT code, linear response in r²SCAN+U, polymorph S2, in a first state, with U in = Dy 4.0 eV, cell repeated 2×1×1
Crystal: 88 atoms, lattice volume = 1162.715 Å³
Dy (atom 34 and its equivalents): n₀ = 9.0253, χ₀ = -0.0235 eV⁻¹, χ = -0.0230 eV⁻¹, U = 0.958 eV
Dy (atom 35 and its equivalents): n₀ = 9.0233, χ₀ = -0.0237 eV⁻¹, χ = -0.0232 eV⁻¹, U = 0.916 eV
Dy (atom 36 and its equivalents): n₀ = 9.0110, χ₀ = -0.0139 eV⁻¹, χ = -0.0137 eV⁻¹, U = 0.989 eV
Dy (atom 37 and its equivalents): n₀ = 9.0103, χ₀ = -0.0142 eV⁻¹, χ = -0.0140 eV⁻¹, U = 0.950 eV
Dy (atom 38 and its equivalents): n₀ = 9.0088, χ₀ = -0.0140 eV⁻¹, χ = -0.0138 eV⁻¹, U = 0.962 eV
Dy (atom 39 and its equivalents): n₀ = 9.0233, χ₀ = -0.0188 eV⁻¹, χ = -0.0183 eV⁻¹, U = 1.572 eV
Dy (atom 40 and its equivalents): n₀ = 9.0237, χ₀ = -0.0211 eV⁻¹, χ = -0.0208 eV⁻¹, U = 0.772 eV
Dy (atom 41 and its equivalents): n₀ = 9.0263, χ₀ = -0.0214 eV⁻¹, χ = -0.0210 eV⁻¹, U = 0.826 eV
(the other sites' lines are left out, though they count in each element's mean)

Mean energy of the shell's filled levels (eV), polymorph S2, and the U at which r²SCAN+U meets HSE06: U in + (HSE06 − at U in) / (at U in + 1 − at U in)
element  measured from                      HSE06  at U in  at U in + 1  U (eV)
Dy       the mean of the filled F p levels  0.519  -0.154   -0.725       2.82

Our DFT code, linear response in r²SCAN+U, polymorph S2, in the lowest state of the search below, with U in = Dy 2.82 eV, cell repeated 2×1×1
Crystal: 88 atoms, lattice volume = 1162.715 Å³
The response gave no U.

U by element, polymorph S2. The U used comes from the state before the last search, as the mean over that element's sites, and the last column is how far it moves when recalculated in that search's lowest state
element  U used (eV)  from              change (eV)
Dy       2.82         matched to HSE06  no usable value

Occupation-matrix control in r²SCAN+U, polymorph S2, Dy with 9 electrons: 37 of 37 starts converged (its two orbital bases give 37 distinct high-spin fillings), and the lowest 10 are listed.

start                                                                above lowest (eV an ion)  gap (eV)  moments (μB)
↑ z3 xz2 yz2 z(x2-y2) xyz x(x2-3y2) y(3x2-y2), ↓ z3 y(3x2-y2)        0.0000                    1.52      Dy |m| 4.91 to 4.92
↑ x3 y3 z3 x(y2-z2) y(z2-x2) z(x2-y2) xyz, ↓ x3 z3                   0.0000                    1.50      Dy |m| 4.91 to 4.92
↑ z3 xz2 yz2 z(x2-y2) xyz x(x2-3y2) y(3x2-y2), ↓ yz2 xyz             0.0003                    1.51      Dy |m| 4.91 to 4.92
↑ z3 xz2 yz2 z(x2-y2) xyz x(x2-3y2) y(3x2-y2), ↓ xz2 y(3x2-y2)       0.0008                    1.51      Dy |m| 4.91 to 4.92
↑ z3 xz2 yz2 z(x2-y2) xyz x(x2-3y2) y(3x2-y2), ↓ xyz y(3x2-y2)       0.0008                    1.51      Dy |m| 4.91 to 4.92
↑ x3 y3 z3 x(y2-z2) y(z2-x2) z(x2-y2) xyz, ↓ y3 z3                   0.0011                    1.51      Dy |m| 4.91 to 4.92
↑ z3 xz2 yz2 z(x2-y2) xyz x(x2-3y2) y(3x2-y2), ↓ z(x2-y2) x(x2-3y2)  0.0012                    1.51      Dy |m| 4.91 to 4.92
↑ z3 xz2 yz2 z(x2-y2) xyz x(x2-3y2) y(3x2-y2), ↓ xz2 yz2             0.0013                    1.51      Dy |m| 4.91 to 4.92
↑ z3 xz2 yz2 z(x2-y2) xyz x(x2-3y2) y(3x2-y2), ↓ xz2 z(x2-y2)        0.0016                    1.51      Dy |m| 4.91 to 4.92
↑ x3 y3 z3 x(y2-z2) y(z2-x2) z(x2-y2) xyz, ↓ x(y2-z2) y(z2-x2)       0.0027                    1.51      Dy |m| 4.91 to 4.92

The routes to the ground state at that U, polymorph S2. Each is named for its start, which the run is free to leave. The fillings tried have the nominal charge's count of electrons, or one within an electron of it. Where none of them beat the state that the search began with, an element's lowest filling is that state's
route                          E (eV)         gap (eV)  moments (μB)
lowest of all                  -130169.82073  1.522     Dy |m| 4.91 to 4.92
each element's lowest filling  -130169.82058  1.522     Dy |m| 4.91 to 4.92
Our code's search              -130169.76962  1.515     Dy |m| 4.91 to 4.92
U-ramping                      not converged            none

Unlike fillings after relaxation of the cell and atoms in r²SCAN+U+D4, polymorph S2. The spin orders are calculated on filling 1
state      atoms  volume (Å³ an atom)  space group  E (eV)        gap (eV)  moments (μB)
filling 1  44     13.458               P1           -130172.8791  1.416     Dy |m| 4.91 to 4.93
filling 2  44     13.464               P1           -130172.8503  1.399     Dy |m| 4.91 to 4.93

The same in HSE06+D4, polymorph S2
state      E (eV)         gap (eV)  moments (μB)
filling 1  -130000.91575  3.613     Dy |m| 4.91 to 4.93
filling 2  -130000.8779   3.577     Dy |m| 4.91 to 4.93

The primitive cell to which the supercells and wavevectors below refer, and its spins, polymorph S2
a =   5.5823  -0.0001   0.0008  (Å; length 5.582)
b =   0.5156   7.8326  -0.0043  (Å; length 7.850)
c =   0.2494   3.5604  13.5407  (Å; length 14.003)
element  fractional position   moment (μB)
Dy       0.0621 0.9976 0.1055  +4.93
Dy       0.5581 0.0932 0.9043  +4.93
Dy       0.8614 0.9472 0.3645  +4.93
Dy       0.4232 0.7996 0.5411  +4.91
Dy       0.9150 0.4375 0.4525  +4.91
Dy       0.4052 0.2490 0.6316  +4.91
Dy       0.3049 0.7427 0.8192  +4.92
Dy       0.7914 0.5837 0.1824  +4.92
Dy       0.8487 0.5150 0.7416  +4.92
Dy       0.3297 0.2873 0.2742  +4.92

Collinear spin orders in r²SCAN+U, polymorph S2, with the occupation matrices held (which in tests changed such energies by up to about a third): the lowest 14 of 38, each against parallel spins in its own supercell (rows of the matrix on the primitive cell)
supercell    spins                 above parallel (meV a primitive cell)  gap (eV)
110/020/001  duudduuduuudduuddudd  -2.168                                 1.48
100/010/001  uuuduudduu            -2.088                                 1.42
101/010/002  duudduddduududuuuuud  -2.086                                 1.48
101/010/002  duuduuddduududuuuuud  -2.084                                 1.48
100/010/001  uuuddudduu            -2.056                                 1.42
100/010/001  ududuuuddu            -1.966                                 1.48
101/010/002  duudddddduududuuuuud  -1.908                                 1.48
100/010/001  udduududdu            -1.869                                 1.48
100/010/001  uuuddddduu            -1.796                                 1.42
101/011/002  dududduduuududuududd  -1.766                                 1.48
100/010/001  uuuuuddduu            -1.683                                 1.42
100/010/001  uuuududduu            -1.657                                 1.43
100/010/001  udduduuddu            -1.626                                 1.48
110/020/001  dddudududuuuududuuud  -1.488                                 1.48

The order that is called the lowest from here on, polymorph S2
duudduuduuudduuddudd in 110/020/001

The lowest order after its own relaxation in r²SCAN+U+D4, polymorph S2. A supercell has its own k-mesh, so this energy doesn't compare with the primitive cell's
state         atoms  volume (Å³ an atom)  space group  E (eV)         gap (eV)  moments (μB)
lowest order  88     13.458               P1           -260345.76528  1.477     Dy |m| 4.91 to 4.93



Our DFT code, the run with spin–orbit coupling, polymorph S2. Fully relativistic potentials give this energy a zero of its own.
r²SCAN+U gives a shell that isn't half full too little orbital moment, in an f shell by several times, so its orbital and total moments here are unreliable
Magnetization: |M| = 0.0000 μB,  M = (+0.0000, -0.0000, -0.0000) μB
E sigma→0 (E₀):  -259920.523665 eV
--- Hubbard shell moments (per corrected site; Tr N in electrons; μ in μ_B) ---
  shell 0 (Dy): Tr N=9.0361  μ_S=(-4.8572, -0.0006, -0.0004)  μ_L=(-0.8004, -0.0046, -0.0004)  μ=(-5.6577, -0.0052, -0.0008)
  shell 1 (Dy): Tr N=9.0738  μ_S=(+1.0147, +0.0066, +0.0053)  μ_L=(-0.0231, +0.0498, +0.0137)  μ=(+0.9916, +0.0564, +0.0190)
  shell 2 (Dy): Tr N=9.0153  μ_S=(+4.8699, -0.0022, -0.0036)  μ_L=(+0.6919, -0.0390, -0.0598)  μ=(+5.5618, -0.0412, -0.0635)
  shell 3 (Dy): Tr N=9.0103  μ_S=(-4.8748, -0.0005, -0.0010)  μ_L=(-0.8220, -0.0071, -0.0225)  μ=(-5.6968, -0.0076, -0.0234)
  shell 4 (Dy): Tr N=9.0264  μ_S=(-0.9756, +0.0110, -0.0131)  μ_L=(+0.0087, +0.0693, -0.1339)  μ=(-0.9669, +0.0803, -0.1470)
  (the other shells' lines are left out)

Our DFT code, high-frequency dielectric response in HSE06, polymorph S2
The run left the spins that it started with, so it sets no share of exact exchange, and the final method is HSE06+D4.

On the structure relaxed in HSE06+D4, polymorph S2 (88 atoms, P1, 13.529 Å³ an atom). The gaps are between the points of a coarse k-mesh, and so are upper limits
method and order          E (eV)         gap (eV)  net moment (μB)  moments (μB)
HSE06+D4, lowest order    -260001.92759  3.762     0.0              Dy |m| 4.91 to 4.93
HSE06+D4, parallel spins  -260001.93061  3.692     90.0             Dy |m| 4.91 to 4.93
runs in which some moments turned over or changed size, to under a third, and which so ended in another state than they started in: the second row

The lowest order's own cell after that relaxation, and its moments over 0.3 μB, polymorph S2
a =   5.0584  -7.8588   0.0120  (Å; length 9.346)
b =  -6.0904  -7.8602  -0.0057  (Å; length 9.944)
c =  -0.2691  -3.5733 -13.5859  (Å; length 14.051)
element  fractional position   moment (μB)
Dy       0.0329 0.9699 0.8968  -4.93
Dy       0.7366 0.1739 0.0947  +4.93
Dy       0.4625 0.5956 0.6350  +4.92
Dy       0.3118 0.8864 0.4567  -4.91
Dy       0.7420 0.8305 0.5478  -4.91
Dy       0.5739 0.1754 0.3653  +4.91
Dy       0.2800 0.9764 0.1795  +4.92
Dy       0.6039 0.8122 0.8184  -4.92
Dy       0.6649 0.8184 0.2568  +4.92
Dy       0.5234 0.1913 0.7304  +4.92
Dy       0.5331 0.4698 0.8969  +4.93
Dy       0.2365 0.6737 0.0948  -4.93
Dy       0.9636 0.0956 0.6347  -4.92
Dy       0.8119 0.3866 0.4570  +4.91
Dy       0.2441 0.3287 0.5479  +4.91
Dy       0.0726 0.6757 0.3655  -4.91
Dy       0.7803 0.4765 0.1795  -4.92
Dy       0.1043 0.3124 0.8182  +4.92
Dy       0.1651 0.3184 0.2569  -4.93
Dy       0.0225 0.6916 0.7299  -4.92

### Limits

An order is the lowest only among the collinear ones that were tried, and on the one state of the open shells that they started from. Any temperature is for classical spins with fitted couplings. For an open f shell that isn't half filled, those leave out the shell's large anisotropy, and the temperature is no prediction.

## Charges and bonding of Dy5Al2N3F12 in polymorph S2

It is one ordered structure, in space group P1.

Bader's analysis divides space at the surfaces across which the electron density has no gradient, so that each nucleus has a basin. The basins were found in the density of all electrons, rebuilt from the projector-augmented waves, with the weights of Yu and Trinkle in critic2. The smooth valence density was then added up in them, since a grid can't resolve the cusps at the nuclei.

The cell has 44 atoms, and these vectors in Å, which fix the axes x, y and z and all fractional coordinates: a₁ = (5.5598, -0.0031, -0.0026); a₂ = (0.5093, 7.7748, 0.0009); a₃ = (0.2383, 3.5436, 13.4491). The 4f electrons of Dy are kept in the core, so their levels, moments and transitions are left out. The density is that of r²SCAN+rVV10 in VASP at 600 eV, on a 3×3×2 mesh of k-points, and is tabulated on a grid of 96×144×240 points.

```
       N       E                     dE             d eps       ncg     rms          rms(c)
DAV:   1    -0.626234730819E+03   -0.62623E+03   -0.94881E+00  5208   0.173E+01    0.592E+00
DAV:   2    -0.626201864696E+03    0.32866E-01   -0.11770E+00  5600   0.557E+00    0.401E+00
DAV:   3    -0.626195983854E+03    0.58808E-02   -0.32768E-01  5984   0.295E+00    0.211E+00
DAV:   4    -0.626187186549E+03    0.87973E-02   -0.96309E-02  5808   0.164E+00    0.783E-01
DAV:   5    -0.626186339886E+03    0.84666E-03   -0.58360E-03  5616   0.373E-01    0.227E-01
DAV:   6    -0.626186376508E+03   -0.36622E-04   -0.15520E-03  5816   0.197E-01    0.125E-01
DAV:   7    -0.626186340302E+03    0.36206E-04   -0.15863E-04  4872   0.675E-02    0.628E-02
DAV:   8    -0.626186309162E+03    0.31139E-04   -0.80522E-05  4776   0.644E-02    0.185E-02
DAV:   9    -0.626186311966E+03   -0.28034E-05   -0.64685E-05  4200   0.382E-02
   1 F= -.62618631E+03 E0= -.62618631E+03  d E =-.400672E-11
```

This is critic2's table, with the atoms in order of atomic number. Volumes are in bohr³, each of 0.14818 Å³. The last column has the valence electrons in each basin, and the columns cp, ncp and mult, which label the sites, aren't used. Nor are Pop and Lap, the sums of the whole density and its Laplacian, which the cusps spoil.

```
* Integrated atomic properties
# Integrable properties 1 to 4
# Id   cp   ncp   Name  Z   mult     Volume            Pop             Lap          electrons
  1    1    1      N    7   --   1.22125602E+02  9.18960013E+00 -1.15872530E-01  7.12286952E+00
  2    2    2      N    7   --   1.21196232E+02  9.16926282E+00 -1.17204649E-01  7.12388567E+00
  3    3    3      N    7   --   1.20516869E+02  9.17711592E+00 -3.02248678E-01  7.10731209E+00
  4    4    4      N    7   --   1.22745455E+02  9.17004408E+00 -1.36309571E-01  7.11487458E+00
  5    5    5      N    7   --   1.22152873E+02  9.19422643E+00 -3.48991769E-01  7.13475568E+00
  6    6    6      N    7   --   1.23521642E+02  9.21810591E+00  3.88241461E-02  7.13521844E+00
  7    7    7      F    9   --   8.68225066E+01  9.81932069E+00 -4.10134641E-02  7.77041564E+00
  8    8    8      F    9   --   9.81731941E+01  9.77455001E+00  1.88130169E-01  7.77580571E+00
  9    9    9      F    9   --   9.84194236E+01  9.72517711E+00  2.27691455E-01  7.73711071E+00
  10   10   10     F    9   --   8.56434673E+01  9.75914400E+00 -1.84293427E-01  7.76104272E+00
  11   11   11     F    9   --   9.20699686E+01  9.78625050E+00  1.07989243E-01  7.77545305E+00
  12   12   12     F    9   --   9.35936679E+01  9.80172466E+00  3.94455305E-01  7.78627158E+00
  13   13   13     F    9   --   9.22766297E+01  9.81442437E+00 -4.77162037E-02  7.74922009E+00
  14   14   14     F    9   --   8.82447089E+01  9.80215570E+00  2.17957727E-02  7.77800259E+00
  15   15   15     F    9   --   9.09010778E+01  9.84309693E+00  8.75658953E-02  7.85995217E+00
  16   16   16     F    9   --   8.88185896E+01  9.85921688E+00 -5.64846765E-01  7.85649336E+00
  17   17   17     F    9   --   8.31887517E+01  9.83316435E+00  2.96653246E-01  7.77282573E+00
  18   18   18     F    9   --   8.91247754E+01  9.77191753E+00  2.10022004E-01  7.78158214E+00
  19   19   19     F    9   --   8.34848612E+01  9.78074357E+00  2.56213056E+00  7.76959246E+00
  20   20   20     F    9   --   8.68294568E+01  9.77596291E+00 -4.60804599E-01  7.76782726E+00
  21   21   21     F    9   --   1.00613889E+02  9.76447585E+00  2.81256211E-01  7.74935803E+00
  22   22   22     F    9   --   8.71551228E+01  9.81450974E+00  9.57381672E-02  7.76669943E+00
  23   23   23     F    9   --   8.31059185E+01  9.88498830E+00 -1.28322619E-01  7.78766148E+00
  24   24   24     F    9   --   9.20713217E+01  9.86405669E+00  6.58309304E-01  7.77598903E+00
  25   25   25     F    9   --   8.60378631E+01  9.77116756E+00  2.06927915E+00  7.77032121E+00
  26   26   26     F    9   --   8.81303715E+01  9.77102836E+00 -2.71666887E-01  7.76905213E+00
  27   27   27     F    9   --   1.02881163E+02  1.01065100E+01 -9.20935877E-01  7.87002152E+00
  28   28   28     F    9   --   1.06338585E+02  9.85062389E+00  1.20756060E-01  7.87087383E+00
  29   29   29     F    9   --   8.75563596E+01  9.78009526E+00  4.48864024E-01  7.79225974E+00
  30   30   30     F    9   --   8.49872603E+01  9.80465695E+00  6.32815291E-01  7.78701641E+00
  31   31   31     Al   13  --   2.76403556E+01  1.05060453E+01 -4.46987167E-02  5.90693750E-01
  32   32   32     Al   13  --   2.75825883E+01  1.04704705E+01  2.18039730E-01  5.88670063E-01
  33   33   33     Al   13  --   2.79566069E+01  1.04809554E+01 -2.00294208E-01  5.77754382E-01
  34   34   34     Al   13  --   2.90369773E+01  1.04909799E+01  1.25937078E-01  5.88457305E-01
  35   35   35     Dy   66  --   9.73015520E+01  6.26654206E+01 -1.63821714E+00  6.94444387E+00
  36   36   36     Dy   66  --   9.87159338E+01  6.10791401E+01 -2.71207280E-01  6.93246937E+00
  37   37   37     Dy   66  --   8.62303675E+01  6.06461893E+01 -1.73312964E-01  6.71535427E+00
  38   38   38     Dy   66  --   8.67529439E+01  6.13906686E+01 -3.61328420E-01  6.70465216E+00
  39   39   39     Dy   66  --   8.75030788E+01  6.09910171E+01 -6.34346249E-01  6.69934195E+00
  40   40   40     Dy   66  --   8.95248080E+01  6.09987164E+01  1.60125266E-01  6.70898655E+00
  41   41   41     Dy   66  --   9.20216070E+01  6.25540786E+01 -2.46423313E-01  6.87865641E+00
  42   42   42     Dy   66  --   8.97866878E+01  7.84199077E+01 -2.67657621E+00  6.89102207E+00
  43   43   43     Dy   66  --   8.76450893E+01  6.16477424E+01  4.16859559E-01  6.78936475E+00
  44   44   44     Dy   66  --   8.67654079E+01  6.13148762E+01  5.23393909E-01  6.77037015E+00
------------------------------------------------------------------------------------------------
  Sum                            3.92319161E+03  9.64333525E+02 -3.21542792E-12  3.00000001E+02
```

critic2 took 12.7 s, reading the grids included, with 16 threads (AMD EPYC).

The basins hold 300.000 of the cell's 300 valence electrons, and fill 581.36 of its 581.36 Å³. An atom's charge is the valence count that the calculation gives it, less the electrons N in its basin. Its radius is that of a sphere of the basin's volume.

| Site | Atoms | Fractional position | Valence | N | Charge (e) | Volume (Å³) | Radius (Å) |
| --- | --- | --- | --- | --- | --- | --- | --- |
| Dy1 | 1 | 0.062 0.996 0.107 | 9 | 6.944 | +2.056 | 14.42 | 1.51 |
| Dy2 | 1 | 0.556 0.095 0.903 | 9 | 6.933 | +2.067 | 14.63 | 1.52 |
| Dy3 | 1 | 0.859 0.947 0.365 | 9 | 6.715 | +2.285 | 12.78 | 1.45 |
| Dy4 | 1 | 0.422 0.800 0.541 | 9 | 6.705 | +2.295 | 12.86 | 1.45 |
| Dy5 | 1 | 0.912 0.436 0.453 | 9 | 6.699 | +2.301 | 12.97 | 1.46 |
| Dy6 | 1 | 0.402 0.249 0.631 | 9 | 6.709 | +2.291 | 13.27 | 1.47 |
| Dy7 | 1 | 0.305 0.743 0.818 | 9 | 6.879 | +2.121 | 13.64 | 1.48 |
| Dy8 | 1 | 0.793 0.582 0.183 | 9 | 6.891 | +2.109 | 13.31 | 1.47 |
| Dy9 | 1 | 0.848 0.515 0.740 | 9 | 6.789 | +2.211 | 12.99 | 1.46 |
| Dy10 | 1 | 0.329 0.286 0.276 | 9 | 6.770 | +2.230 | 12.86 | 1.45 |
| Al1 | 1 | 0.848 0.723 0.946 | 3 | 0.591 | +2.409 | 4.10 | 0.99 |
| Al2 | 1 | 0.343 0.670 0.057 | 3 | 0.589 | +2.411 | 4.09 | 0.99 |
| Al3 | 1 | 0.063 0.325 0.944 | 3 | 0.578 | +2.422 | 4.14 | 1.00 |
| Al4 | 1 | 0.562 0.266 0.072 | 3 | 0.589 | +2.412 | 4.30 | 1.01 |
| N1 | 1 | 0.998 0.563 0.884 | 5 | 7.123 | -2.123 | 18.10 | 1.63 |
| N2 | 1 | 0.485 0.455 0.126 | 5 | 7.124 | -2.124 | 17.96 | 1.62 |
| N3 | 1 | 0.314 0.186 0.013 | 5 | 7.107 | -2.107 | 17.86 | 1.62 |
| N4 | 1 | 0.812 0.192 0.002 | 5 | 7.115 | -2.115 | 18.19 | 1.63 |
| N5 | 1 | 0.017 0.736 0.058 | 5 | 7.135 | -2.135 | 18.10 | 1.63 |
| N6 | 1 | 0.519 0.784 0.946 | 5 | 7.135 | -2.135 | 18.30 | 1.63 |
| F1 | 1 | 0.482 0.035 0.395 | 7 | 7.770 | -0.770 | 12.87 | 1.45 |
| F2 | 1 | 0.139 0.736 0.443 | 7 | 7.776 | -0.776 | 14.55 | 1.51 |
| F3 | 1 | 0.724 0.225 0.547 | 7 | 7.737 | -0.737 | 14.58 | 1.52 |
| F4 | 1 | 0.296 0.366 0.472 | 7 | 7.761 | -0.761 | 12.69 | 1.45 |
| F5 | 1 | 0.603 0.767 0.697 | 7 | 7.776 | -0.776 | 13.64 | 1.48 |
| F6 | 1 | 0.152 0.693 0.671 | 7 | 7.786 | -0.786 | 13.87 | 1.49 |
| F7 | 1 | 0.790 0.882 0.526 | 7 | 7.749 | -0.749 | 13.67 | 1.48 |
| F8 | 1 | 0.044 0.411 0.615 | 7 | 7.778 | -0.778 | 13.08 | 1.46 |
| F9 | 1 | 0.121 0.283 0.819 | 7 | 7.860 | -0.860 | 13.47 | 1.48 |
| F10 | 1 | 0.626 0.122 0.206 | 7 | 7.856 | -0.856 | 13.16 | 1.46 |
| F11 | 1 | 0.008 0.188 0.391 | 7 | 7.773 | -0.773 | 12.33 | 1.43 |
| F12 | 1 | 0.640 0.413 0.332 | 7 | 7.782 | -0.782 | 13.21 | 1.47 |
| F13 | 1 | 0.850 0.818 0.243 | 7 | 7.770 | -0.770 | 12.37 | 1.43 |
| F14 | 1 | 0.362 0.033 0.764 | 7 | 7.768 | -0.768 | 12.87 | 1.45 |
| F15 | 1 | 0.271 0.031 0.581 | 7 | 7.749 | -0.749 | 14.91 | 1.53 |
| F16 | 1 | 0.096 0.519 0.304 | 7 | 7.767 | -0.767 | 12.92 | 1.46 |
| F17 | 1 | 0.563 0.520 0.604 | 7 | 7.788 | -0.788 | 12.32 | 1.43 |
| F18 | 1 | 0.667 0.686 0.421 | 7 | 7.776 | -0.776 | 13.64 | 1.48 |
| F19 | 1 | 0.171 0.026 0.260 | 7 | 7.770 | -0.770 | 12.75 | 1.45 |
| F20 | 1 | 0.684 0.250 0.748 | 7 | 7.769 | -0.769 | 13.06 | 1.46 |
| F21 | 1 | 0.437 0.792 0.146 | 7 | 7.870 | -0.870 | 15.25 | 1.54 |
| F22 | 1 | 0.941 0.920 0.856 | 7 | 7.871 | -0.871 | 15.76 | 1.56 |
| F23 | 1 | 0.507 0.483 0.828 | 7 | 7.792 | -0.792 | 12.97 | 1.46 |
| F24 | 1 | 0.002 0.335 0.182 | 7 | 7.787 | -0.787 | 12.59 | 1.44 |

For an error bar the charges were found again in r²SCAN with lighter settings: 500 eV, a 2×2×1 mesh, a grid of 80×108×192 points and no rVV10.

```
* Integrated atomic properties
# Integrable properties 1 to 4
# Id   cp   ncp   Name  Z   mult     Volume            Pop             Lap          electrons
  1    1    1      N    7   --   1.21333757E+02  9.18764836E+00  3.92373088E+00  7.11635481E+00
  2    2    2      N    7   --   1.20309950E+02  9.21594421E+00 -4.65495971E-01  7.11673660E+00
  3    3    3      N    7   --   1.20589021E+02  9.16925229E+00  7.51011497E-01  7.10590433E+00
  4    4    4      N    7   --   1.22893767E+02  9.18272652E+00 -5.31564102E+00  7.11404325E+00
  5    5    5      N    7   --   1.22096991E+02  9.16268762E+00 -6.23361001E-01  7.13111018E+00
  6    6    6      N    7   --   1.23522456E+02  9.15032693E+00 -3.86797606E-01  7.13258320E+00
  7    7    7      F    9   --   8.68433559E+01  9.79245423E+00 -3.45388274E-01  7.77073112E+00
  8    8    8      F    9   --   9.79006569E+01  9.78430655E+00 -1.07870469E+01  7.77480336E+00
  9    9    9      F    9   --   9.85794046E+01  9.87323556E+00 -2.16696323E+00  7.73781977E+00
  10   10   10     F    9   --   8.57350991E+01  9.70784666E+00 -2.23544574E+01  7.76187492E+00
  11   11   11     F    9   --   9.21439787E+01  9.86054899E+00 -2.74697760E-01  7.77654751E+00
  12   12   12     F    9   --   9.38646522E+01  9.94358905E+00 -1.33893487E+00  7.78736998E+00
  13   13   13     F    9   --   9.25349057E+01  9.82294252E+00 -3.54352752E+00  7.75061834E+00
  14   14   14     F    9   --   8.84196158E+01  9.73808620E+00  9.80743621E+00  7.77866648E+00
  15   15   15     F    9   --   9.09762487E+01  9.81130538E+00 -1.10216160E+00  7.86005364E+00
  16   16   16     F    9   --   8.88416835E+01  9.85655940E+00  1.43467674E-01  7.85599054E+00
  17   17   17     F    9   --   8.29901891E+01  9.77584134E+00 -2.62131749E+01  7.77239077E+00
  18   18   18     F    9   --   8.92402812E+01  9.78869898E+00  3.69902712E+00  7.78266330E+00
  19   19   19     F    9   --   8.30477718E+01  9.77173580E+00  4.12872825E-01  7.76904439E+00
  20   20   20     F    9   --   8.61757749E+01  9.76510005E+00 -5.71034313E-01  7.76688464E+00
  21   21   21     F    9   --   9.98723406E+01  9.69606969E+00  1.69911400E+00  7.74738390E+00
  22   22   22     F    9   --   8.71609465E+01  9.76785042E+00 -2.60833382E+00  7.76765882E+00
  23   23   23     F    9   --   8.27919638E+01  1.00322831E+01 -1.13289636E+00  7.78647728E+00
  24   24   24     F    9   --   9.21227631E+01  9.83563021E+00  1.66533006E+01  7.77577656E+00
  25   25   25     F    9   --   8.60592696E+01  9.79038044E+00 -2.20602802E+00  7.77101142E+00
  26   26   26     F    9   --   8.81376752E+01  9.75604965E+00 -1.70825495E-01  7.76964910E+00
  27   27   27     F    9   --   1.02702450E+02  9.89427763E+00 -1.91148550E-01  7.86876232E+00
  28   28   28     F    9   --   1.06303447E+02  9.81641924E+00  6.96901273E+00  7.86932618E+00
  29   29   29     F    9   --   8.73900432E+01  9.82181872E+00 -1.43018581E+00  7.79172455E+00
  30   30   30     F    9   --   8.49531447E+01  9.98848455E+00 -3.04988985E+00  7.78724650E+00
  31   31   31     Al   13  --   2.81626991E+01  1.07137827E+01  1.63382002E+00  5.99184080E-01
  32   32   32     Al   13  --   2.80434358E+01  1.03521481E+01 -2.71713847E-01  5.96802577E-01
  33   33   33     Al   13  --   2.80464841E+01  1.10347441E+01  2.03439491E+00  5.80972919E-01
  34   34   34     Al   13  --   2.93350965E+01  1.07779762E+01  4.85671511E-01  5.93634624E-01
  35   35   35     Dy   66  --   9.72234565E+01  6.06256369E+01 -1.03321338E+00  6.94389630E+00
  36   36   36     Dy   66  --   9.86930307E+01  5.92917025E+01  1.05164882E+00  6.93285073E+00
  37   37   37     Dy   66  --   8.63383954E+01  6.34249205E+01 -1.22973273E+00  6.71287488E+00
  38   38   38     Dy   66  --   8.69946667E+01  6.14164650E+01  3.19168881E-01  6.70351620E+00
  39   39   39     Dy   66  --   8.77584626E+01  2.28393838E+02  9.72920799E+00  6.69788138E+00
  40   40   40     Dy   66  --   8.96756500E+01  7.82317834E+01 -8.36810842E-01  6.70668495E+00
  41   41   41     Dy   66  --   9.22618813E+01  6.23360510E+01  1.07981710E+00  6.88051933E+00
  42   42   42     Dy   66  --   9.00227392E+01  6.22503567E+01 -1.20914110E+00  6.89315498E+00
  43   43   43     Dy   66  --   8.80088289E+01  6.19929535E+01  3.05245886E+01  6.78996532E+00
  44   44   44     Dy   66  --   8.70931791E+01  6.57826862E+01 -5.86892188E-02  6.77085103E+00
------------------------------------------------------------------------------------------------
  Sum                            3.92319161E+03  1.13738515E+03  2.21407753E-11  2.99999997E+02
```

critic2 took 5.2 s, reading the grids included, with 16 threads (AMD EPYC).

Then they were found with those settings in the hybrid HSE06.

```
       N       E                     dE             d eps       ncg     rms          rms(c)
DAV:   1    -0.359078603978E+03   -0.35908E+03   -0.49158E+00  1624   0.910E+00    0.790E+00
DAV:   2    -0.359129756112E+03   -0.51152E-01   -0.41629E-01  2092   0.216E+00    0.116E+01
DAV:   3    -0.359120657119E+03    0.90990E-02   -0.24505E-02  2004   0.671E-01    0.966E+00
DAV:   4    -0.359115526006E+03    0.51311E-02   -0.60066E-03  1408   0.297E-01    0.738E+00
DAV:   5    -0.359113219432E+03    0.23066E-02   -0.42920E-03  1476   0.208E-01    0.556E+00
DAV:   6    -0.359112100550E+03    0.11189E-02   -0.95455E-04  1088   0.142E-01    0.416E+00
DAV:   7    -0.359111538248E+03    0.56230E-03   -0.77427E-04   996   0.113E-01    0.311E+00
DAV:   8    -0.359111263176E+03    0.27507E-03   -0.45220E-04   892   0.118E-01    0.232E+00
DAV:   9    -0.359111130529E+03    0.13265E-03   -0.36763E-04   912   0.921E-02    0.173E+00
DAV:  10    -0.359111068762E+03    0.61767E-04   -0.22554E-04   804   0.842E-02    0.128E+00
DAV:  11    -0.359111037799E+03    0.30963E-04   -0.15447E-04   800   0.683E-02    0.949E-01
DAV:  12    -0.359111021685E+03    0.16114E-04   -0.10165E-04   780   0.579E-02    0.702E-01
DAV:  13    -0.359111012262E+03    0.94230E-05   -0.63372E-05   768   0.465E-02    0.516E-01
DAV:  14    -0.359111006011E+03    0.62513E-05   -0.42417E-05   776   0.375E-02
   1 F= -.35911101E+03 E0= -.35911101E+03  d E =-.855287E-19
```

```
* Integrated atomic properties
# Integrable properties 1 to 4
# Id   cp   ncp   Name  Z   mult     Volume            Pop             Lap          electrons
  1    1    1      N    7   --   1.21206302E+02  9.18316267E+00  3.71825537E+00  7.11226330E+00
  2    2    2      N    7   --   1.20142749E+02  9.21128775E+00 -4.41110468E-01  7.11218790E+00
  3    3    3      N    7   --   1.20432978E+02  9.16542980E+00  6.48808235E-01  7.10202666E+00
  4    4    4      N    7   --   1.22743496E+02  9.17931376E+00 -5.14097731E+00  7.11000872E+00
  5    5    5      N    7   --   1.21938544E+02  9.15879536E+00 -4.69354199E-01  7.12635740E+00
  6    6    6      N    7   --   1.23361872E+02  9.14680248E+00 -4.32911146E-01  7.12799901E+00
  7    7    7      F    9   --   8.68838551E+01  9.79831533E+00 -2.98215904E-01  7.77701855E+00
  8    8    8      F    9   --   9.79995347E+01  9.79072930E+00 -1.15577121E+01  7.78219448E+00
  9    9    9      F    9   --   9.87451865E+01  9.88064598E+00 -2.20040236E+00  7.74627344E+00
  10   10   10     F    9   --   8.57945182E+01  9.71476314E+00 -2.03113855E+01  7.76945153E+00
  11   11   11     F    9   --   9.23127571E+01  9.86642502E+00 -2.33422008E-01  7.78235180E+00
  12   12   12     F    9   --   9.38607887E+01  9.94917824E+00 -1.24763912E+00  7.79298938E+00
  13   13   13     F    9   --   9.26427647E+01  9.83052154E+00 -3.28472096E+00  7.75905074E+00
  14   14   14     F    9   --   8.84277460E+01  9.74351298E+00  1.00084299E+01  7.78459091E+00
  15   15   15     F    9   --   9.09860991E+01  9.81555928E+00 -1.33241133E+00  7.86308443E+00
  16   16   16     F    9   --   8.88343955E+01  9.86065735E+00  1.12859155E-01  7.85905590E+00
  17   17   17     F    9   --   8.30241933E+01  9.78183033E+00 -2.45776955E+01  7.77869343E+00
  18   18   18     F    9   --   8.92368961E+01  9.79438731E+00  3.03584119E+00  7.78817593E+00
  19   19   19     F    9   --   8.29802765E+01  9.77751762E+00  2.24811293E-01  7.77424611E+00
  20   20   20     F    9   --   8.60910698E+01  9.77096059E+00 -6.43816562E-01  7.77225832E+00
  21   21   21     F    9   --   1.00099002E+02  9.70335537E+00  1.60461611E+00  7.75563718E+00
  22   22   22     F    9   --   8.72882469E+01  9.77388365E+00 -2.45287258E+00  7.77346205E+00
  23   23   23     F    9   --   8.28546837E+01  1.00373667E+01 -1.02261250E+00  7.79210721E+00
  24   24   24     F    9   --   9.22868681E+01  9.84157797E+00  1.67581139E+01  7.78253198E+00
  25   25   25     F    9   --   8.61136468E+01  9.79609867E+00 -2.13904803E+00  7.77639254E+00
  26   26   26     F    9   --   8.81864798E+01  9.76192188E+00 -4.78862949E-02  7.77525062E+00
  27   27   27     F    9   --   1.02796376E+02  9.89814830E+00 -1.02085806E-01  7.87116351E+00
  28   28   28     F    9   --   1.06415789E+02  9.82004353E+00  6.85323216E+00  7.87157004E+00
  29   29   29     F    9   --   8.74685262E+01  9.82891384E+00 -1.35727581E+00  7.79769197E+00
  30   30   30     F    9   --   8.50246119E+01  9.99574836E+00 -3.29685667E+00  7.79338504E+00
  31   31   31     Al   13  --   2.84715430E+01  1.07282298E+01  1.56269036E+00  6.13103626E-01
  32   32   32     Al   13  --   2.83434425E+01  1.03664883E+01 -2.65365918E-01  6.10638679E-01
  33   33   33     Al   13  --   2.83220940E+01  1.10485835E+01  2.04549856E+00  5.94129675E-01
  34   34   34     Al   13  --   2.96534131E+01  1.07921886E+01  4.95577724E-01  6.07162578E-01
  35   35   35     Dy   66  --   9.70791973E+01  6.06126391E+01 -1.13144456E+00  6.93015000E+00
  36   36   36     Dy   66  --   9.85423015E+01  5.92776034E+01  1.08087278E+00  6.91805390E+00
  37   37   37     Dy   66  --   8.61307593E+01  6.34047262E+01 -1.23099010E+00  6.69450946E+00
  38   38   38     Dy   66  --   8.67831157E+01  6.13961966E+01  3.18121284E-01  6.68520425E+00
  39   39   39     Dy   66  --   8.75627996E+01  2.28372875E+02  7.05008030E+00  6.67890649E+00
  40   40   40     Dy   66  --   8.94232847E+01  7.82117694E+01 -7.41167249E-01  6.68877164E+00
  41   41   41     Dy   66  --   9.20756818E+01  6.23211561E+01  1.01384973E+00  6.86554147E+00
  42   42   42     Dy   66  --   8.98718440E+01  6.22359337E+01 -8.06066836E-01  6.87864400E+00
  43   43   43     Dy   66  --   8.78258615E+01  6.19749292E+01  2.96024087E+01  6.77254154E+00
  44   44   44     Dy   66  --   8.69260201E+01  6.57642302E+01  6.31380095E-01  6.75316974E+00
------------------------------------------------------------------------------------------------
  Sum                            3.92319161E+03  1.13738440E+03  7.68550779E-11  2.99999997E+02
```

The error bar is the root of the sum of the squares of the two changes in each element's mean. It covers the settings and the choice between these two functionals, and not the choice of how to divide space.

| Element | First run (e) | Lighter settings (e) | HSE06 (e) | ± |
| --- | --- | --- | --- | --- |
| Dy | +2.197 | +2.197 | +2.213 | 0.017 |
| Al | +2.414 | +2.407 | +2.394 | 0.015 |
| N | -2.123 | -2.119 | -2.115 | 0.006 |
| F | -0.787 | -0.787 | -0.792 | 0.006 |

Hirshfeld's rule divides space otherwise. It shares the density at each point among the atoms in proportion to their free, neutral densities, and usually gives smaller charges. Here it was applied to the smooth valence density of the first run.

```
* Integrated atomic properties
# Integrable properties 1 to 4
# Id   cp   ncp   Name  Z   mult     Volume            Pop             Lap          electrons
  1    1    1      N    7   --   5.78147281E+01  7.54636261E+00 -2.18790752E+00  5.45768168E+00
  2    2    2      N    7   --   5.78417599E+01  7.52769287E+00 -2.17244053E+00  5.46017527E+00
  3    3    3      N    7   --   5.72603655E+01  7.54872316E+00 -2.17723673E+00  5.45367106E+00
  4    4    4      N    7   --   5.78225340E+01  7.53125013E+00 -2.19885948E+00  5.45212020E+00
  5    5    5      N    7   --   5.78822245E+01  7.53087600E+00 -2.22275076E+00  5.44979973E+00
  6    6    6      N    7   --   5.84146452E+01  7.55240360E+00 -2.24595733E+00  5.44927785E+00
  7    7    7      F    9   --   5.72937554E+01  9.27868720E+00 -2.29947319E+00  7.22313986E+00
  8    8    8      F    9   --   6.17915624E+01  9.23812310E+00 -2.23369941E+00  7.23419154E+00
  9    9    9      F    9   --   6.29386861E+01  9.23128575E+00 -2.08010770E+00  7.23395668E+00
  10   10   10     F    9   --   5.83242752E+01  9.24793727E+00 -2.16301187E+00  7.24247761E+00
  11   11   11     F    9   --   5.86665513E+01  9.24241430E+00 -2.29394878E+00  7.22527147E+00
  12   12   12     F    9   --   5.91929867E+01  9.25153969E+00 -2.30891546E+00  7.23032467E+00
  13   13   13     F    9   --   6.21609906E+01  9.32707905E+00 -2.04425821E+00  7.25427936E+00
  14   14   14     F    9   --   5.68587562E+01  9.25492741E+00 -2.31573146E+00  7.22405143E+00
  15   15   15     F    9   --   5.67306185E+01  9.15126457E+00 -2.69506911E+00  7.16298584E+00
  16   16   16     F    9   --   5.55280057E+01  9.17051508E+00 -2.72650524E+00  7.16364231E+00
  17   17   17     F    9   --   5.59545267E+01  9.29171455E+00 -2.29877812E+00  7.22454312E+00
  18   18   18     F    9   --   5.74877851E+01  9.21875466E+00 -2.32922298E+00  7.22206080E+00
  19   19   19     F    9   --   5.51243150E+01  9.23899040E+00 -2.31053802E+00  7.21846160E+00
  20   20   20     F    9   --   5.61709166E+01  9.23987071E+00 -2.29127981E+00  7.22224273E+00
  21   21   21     F    9   --   6.28654035E+01  9.25777055E+00 -2.12499301E+00  7.23343130E+00
  22   22   22     F    9   --   5.71497763E+01  9.26923761E+00 -2.31800282E+00  7.21406261E+00
  23   23   23     F    9   --   5.46402081E+01  9.31958849E+00 -2.39934989E+00  7.21549070E+00
  24   24   24     F    9   --   5.91983643E+01  9.32705796E+00 -2.26642470E+00  7.23302072E+00
  25   25   25     F    9   --   5.67503942E+01  9.23275682E+00 -2.28182786E+00  7.22434072E+00
  26   26   26     F    9   --   5.75200586E+01  9.23658904E+00 -2.26733159E+00  7.22712274E+00
  27   27   27     F    9   --   6.01708718E+01  9.40014568E+00 -2.73655131E+00  7.15813779E+00
  28   28   28     F    9   --   6.16368837E+01  9.14795260E+00 -2.67997588E+00  7.16277936E+00
  29   29   29     F    9   --   5.64443600E+01  9.21087390E+00 -2.38408558E+00  7.21671314E+00
  30   30   30     F    9   --   5.55714883E+01  9.23846135E+00 -2.38279077E+00  7.21384505E+00
  31   31   31     Al   13  --   1.08176711E+02  1.26162061E+01  3.60077650E+00  2.71946243E+00
  32   32   32     Al   13  --   1.07402738E+02  1.25786949E+01  3.58867101E+00  2.71453962E+00
  33   33   33     Al   13  --   1.09061521E+02  1.25798037E+01  3.67658525E+00  2.69545149E+00
  34   34   34     Al   13  --   1.10385412E+02  1.25689719E+01  3.61632217E+00  2.68622778E+00
  35   35   35     Dy   66  --   1.71244916E+02  6.40627667E+01  3.89457352E+00  8.36698008E+00
  36   36   36     Dy   66  --   1.72463349E+02  6.24704442E+01  3.92864024E+00  8.34738801E+00
  37   37   37     Dy   66  --   1.76632953E+02  6.22122591E+01  6.56693613E+00  8.30256661E+00
  38   38   38     Dy   66  --   1.81743061E+02  6.29602677E+01  6.60390186E+00  8.29515388E+00
  39   39   39     Dy   66  --   1.75553433E+02  6.25585256E+01  6.62227072E+00  8.28735433E+00
  40   40   40     Dy   66  --   1.91496278E+02  6.25395241E+01  6.47979509E+00  8.27350193E+00
  41   41   41     Dy   66  --   1.74652309E+02  6.40138342E+01  4.67321647E+00  8.36211861E+00
  42   42   42     Dy   66  --   1.67154657E+02  7.98875361E+01  4.63458352E+00  8.38380778E+00
  43   43   43     Dy   66  --   1.69355250E+02  6.31709189E+01  5.69560704E+00  8.33355701E+00
  44   44   44     Dy   66  --   1.64661226E+02  6.28529261E+01  5.85514559E+00  8.32859253E+00
------------------------------------------------------------------------------------------------
  Sum                            3.92319161E+03  9.64333525E+02 -3.35539507E-09  3.00000001E+02
```

critic2 took 31.3 s, reading the grids included, with 16 threads (AMD EPYC).

| Element | Valence | Mean N | Hirshfeld charge (e) | Bader charge (e) |
| --- | --- | --- | --- | --- |
| Dy | 9 | 8.328 | +0.672 | +2.197 |
| Al | 3 | 2.704 | +0.296 | +2.414 |
| N | 5 | 5.454 | -0.454 | -2.123 |
| F | 7 | 7.216 | -0.216 | -0.787 |

The nominal charges are oxidation states that were assumed with the composition, and not calculated, so they need not be this structure's. Against them the mean Bader charges are Dy +2.20 for +3 (73%), Al +2.41 for +3 (80%), N -2.12 for -3 (71%) and F -0.79 for -1 (79%).

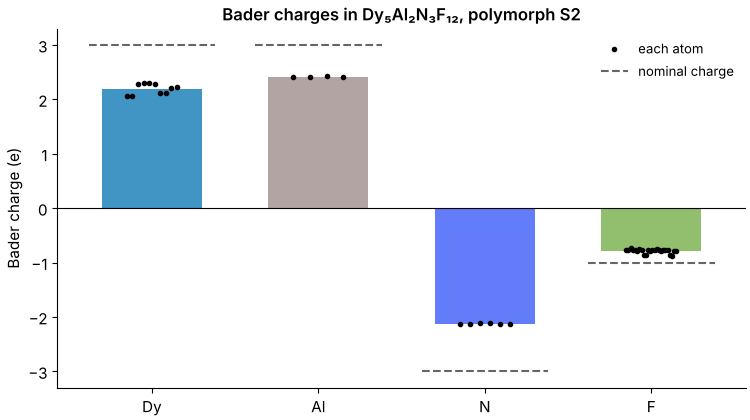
The Bader charge of each atom (dots) and each element's mean (bars), with the assumed nominal charges (dashed).

Neighbours are pairs with no third atom in the sphere that they span, and within 1.2 times either atom's nearest distance, with each distance scaled by the two covalent radii. A contact with under a fifth of the density of the densest one between the same elements is left out, as is one whose line dips twice. Along each pair's straight line the density of all electrons was interpolated, and its least value found. That lies close to the bond critical point of an unbent bond. It is low where closed shells touch, and higher where electrons are shared. Its place divides the distance into two radii.

| Pair | Distance (Å) | In the cell | Least density (e/Å³) | First radius (Å) | Second radius (Å) |
| --- | --- | --- | --- | --- | --- |
| Al3–N3 | 1.836 | 1 | 0.628 | 0.77 | 1.06 |
| Al4–N4 | 1.836 | 1 | 0.628 | 0.77 | 1.06 |
| Al4–N3 | 1.836 | 1 | 0.625 | 0.77 | 1.06 |
| Al4–N2 | 1.836 | 1 | 0.633 | 0.77 | 1.06 |
| Al2–N2 | 1.839 | 1 | 0.631 | 0.77 | 1.07 |
| Al1–N1 | 1.842 | 1 | 0.626 | 0.77 | 1.07 |
| Al3–N4 | 1.842 | 1 | 0.618 | 0.77 | 1.07 |
| Al3–N1 | 1.849 | 1 | 0.615 | 0.78 | 1.07 |
| Al2–N5 | 1.852 | 1 | 0.608 | 0.78 | 1.07 |
| Al1–N5 | 1.858 | 1 | 0.598 | 0.78 | 1.08 |
| Al1–N6 | 1.858 | 1 | 0.599 | 0.78 | 1.08 |
| Al2–N6 | 1.866 | 1 | 0.589 | 0.78 | 1.08 |
| Dy2–N3 | 2.246 | 1 | 0.573 | 1.19 | 1.06 |
| Dy1–N4 | 2.251 | 1 | 0.565 | 1.19 | 1.06 |
| Dy1–N3 | 2.251 | 1 | 0.558 | 1.19 | 1.06 |
| Dy8–N5 | 2.253 | 1 | 0.556 | 1.19 | 1.06 |
| Dy7–N6 | 2.262 | 1 | 0.549 | 1.20 | 1.06 |
| Dy2–N4 | 2.284 | 1 | 0.523 | 1.21 | 1.07 |
| Dy8–N2 | 2.284 | 1 | 0.531 | 1.19 | 1.10 |
| Dy7–N1 | 2.307 | 1 | 0.504 | 1.20 | 1.11 |
| Dy9–N1 | 2.307 | 1 | 0.511 | 1.20 | 1.11 |
| Dy1–N5 | 2.330 | 1 | 0.474 | 1.21 | 1.12 |
| Dy10–N2 | 2.360 | 1 | 0.457 | 1.23 | 1.13 |
| Dy2–N6 | 2.362 | 1 | 0.446 | 1.23 | 1.13 |
| Al1–F22 | 1.814 | 1 | 0.492 | 0.78 | 1.03 |
| Al2–F21 | 1.840 | 1 | 0.456 | 0.79 | 1.05 |
| Al3–F9 | 1.863 | 1 | 0.423 | 0.78 | 1.08 |
| Al4–F10 | 1.934 | 1 | 0.344 | 0.81 | 1.12 |
| Dy4–F15 | 2.136 | 1 | 0.569 | 1.15 | 0.98 |
| Dy5–F3 | 2.145 | 1 | 0.559 | 1.16 | 0.99 |
| Dy6–F3 | 2.145 | 1 | 0.558 | 1.16 | 0.99 |
| Dy6–F15 | 2.165 | 1 | 0.528 | 1.17 | 1.00 |
| Dy5–F4 | 2.173 | 1 | 0.530 | 1.17 | 1.00 |
| Dy4–F7 | 2.175 | 1 | 0.530 | 1.17 | 1.00 |
| Dy6–F14 | 2.185 | 1 | 0.501 | 1.18 | 1.01 |
| Dy3–F13 | 2.188 | 1 | 0.497 | 1.18 | 1.01 |
| Dy8–F24 | 2.193 | 1 | 0.495 | 1.18 | 1.01 |
| Dy3–F7 | 2.200 | 1 | 0.499 | 1.19 | 1.01 |
| Dy10–F24 | 2.216 | 1 | 0.472 | 1.20 | 1.02 |
| Dy3–F11 | 2.217 | 1 | 0.463 | 1.20 | 1.02 |
| Dy9–F23 | 2.224 | 1 | 0.464 | 1.20 | 1.02 |
| Dy7–F23 | 2.225 | 1 | 0.456 | 1.20 | 1.02 |
| Dy4–F17 | 2.229 | 1 | 0.448 | 1.20 | 1.03 |
| Dy3–F1 | 2.231 | 1 | 0.453 | 1.20 | 1.03 |
| Dy7–F14 | 2.232 | 1 | 0.438 | 1.21 | 1.03 |
| Dy6–F4 | 2.237 | 1 | 0.447 | 1.21 | 1.03 |
| Dy8–F13 | 2.238 | 1 | 0.431 | 1.21 | 1.03 |
| Dy4–F2 | 2.251 | 1 | 0.426 | 1.22 | 1.04 |
| Dy5–F18 | 2.255 | 1 | 0.424 | 1.22 | 1.04 |
| Dy5–F16 | 2.256 | 1 | 0.423 | 1.22 | 1.04 |
| Dy3–F2 | 2.263 | 1 | 0.414 | 1.20 | 1.06 |
| Dy3–F19 | 2.265 | 1 | 0.414 | 1.22 | 1.04 |
| Dy6–F8 | 2.265 | 1 | 0.409 | 1.22 | 1.04 |
| Dy9–F5 | 2.270 | 1 | 0.408 | 1.23 | 1.04 |
| Dy10–F16 | 2.270 | 1 | 0.406 | 1.23 | 1.04 |
| Dy6–F20 | 2.276 | 1 | 0.400 | 1.23 | 1.05 |
| Dy1–F19 | 2.283 | 1 | 0.389 | 1.23 | 1.05 |
| Dy6–F17 | 2.285 | 1 | 0.386 | 1.23 | 1.05 |
| Dy9–F20 | 2.290 | 1 | 0.383 | 1.21 | 1.08 |
| Dy10–F12 | 2.294 | 1 | 0.377 | 1.24 | 1.06 |
| Dy9–F6 | 2.297 | 1 | 0.376 | 1.24 | 1.06 |
| Dy3–F18 | 2.310 | 1 | 0.368 | 1.22 | 1.09 |
| Dy2–F20 | 2.314 | 1 | 0.359 | 1.23 | 1.09 |
| Dy7–F5 | 2.318 | 1 | 0.359 | 1.23 | 1.09 |
| Dy5–F12 | 2.323 | 1 | 0.351 | 1.23 | 1.09 |
| Dy10–F19 | 2.324 | 1 | 0.349 | 1.23 | 1.09 |
| Dy9–F8 | 2.327 | 1 | 0.344 | 1.26 | 1.07 |
| Dy8–F12 | 2.331 | 1 | 0.354 | 1.26 | 1.07 |
| Dy8–F16 | 2.333 | 1 | 0.344 | 1.26 | 1.07 |
| Dy5–F11 | 2.335 | 1 | 0.337 | 1.24 | 1.10 |
| Dy9–F9 | 2.336 | 1 | 0.345 | 1.24 | 1.10 |
| Dy10–F1 | 2.337 | 1 | 0.335 | 1.24 | 1.10 |
| Dy5–F8 | 2.344 | 1 | 0.332 | 1.24 | 1.10 |
| Dy7–F6 | 2.354 | 1 | 0.335 | 1.27 | 1.08 |
| Dy4–F6 | 2.356 | 1 | 0.321 | 1.25 | 1.11 |
| Dy4–F5 | 2.359 | 1 | 0.321 | 1.25 | 1.11 |
| Dy10–F10 | 2.374 | 1 | 0.311 | 1.26 | 1.12 |
| Dy1–F13 | 2.381 | 1 | 0.308 | 1.29 | 1.10 |
| Dy2–F14 | 2.393 | 1 | 0.297 | 1.29 | 1.10 |
| Dy4–F1 | 2.393 | 1 | 0.291 | 1.27 | 1.12 |
| Dy10–F11 | 2.400 | 1 | 0.293 | 1.27 | 1.13 |
| Dy4–F18 | 2.438 | 1 | 0.261 | 1.29 | 1.15 |
| Dy8–F21 | 2.455 | 1 | 0.251 | 1.30 | 1.15 |
| Dy9–F17 | 2.486 | 1 | 0.234 | 1.32 | 1.17 |
| Dy7–F22 | 2.503 | 1 | 0.222 | 1.33 | 1.18 |
| Dy1–F21 | 2.520 | 1 | 0.214 | 1.34 | 1.18 |
| Dy3–F10 | 2.601 | 1 | 0.168 | 1.38 | 1.22 |
| Dy2–F22 | 2.623 | 1 | 0.167 | 1.39 | 1.23 |
| Dy5–F2 | 2.701 | 1 | 0.131 | 1.43 | 1.27 |

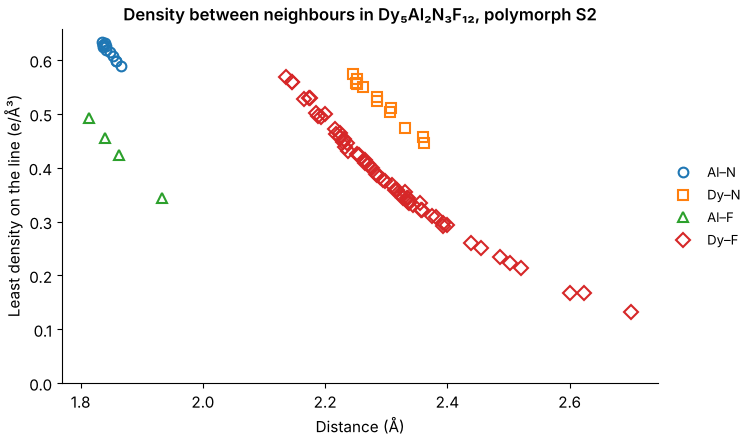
The least electron density on the straight line between each pair of neighbours, against their distance.

This is the density in e/Å³ along the densest contact of each pair of elements, against the share of the way from the first atom to the second.

| Share | Al–N, 1.84 Å | Dy–N, 2.25 Å | Al–F, 1.81 Å | Dy–F, 2.14 Å |
| --- | --- | --- | --- | --- |
| 0.15 | 24.3 | 57.2 | 24.9 | 68.8 |
| 0.20 | 9.8 | 16.5 | 10.2 | 20.6 |
| 0.25 | 3.81 | 6.94 | 3.99 | 8.31 |
| 0.30 | 1.59 | 3.75 | 1.61 | 4.48 |
| 0.35 | 0.839 | 2.11 | 0.767 | 2.58 |
| 0.40 | 0.643 | 1.21 | 0.516 | 1.48 |
| 0.45 | 0.66 | 0.765 | 0.507 | 0.889 |
| 0.50 | 0.776 | 0.593 | 0.625 | 0.623 |
| 0.55 | 0.97 | 0.587 | 0.86 | 0.574 |
| 0.60 | 1.25 | 0.702 | 1.26 | 0.705 |
| 0.65 | 1.63 | 0.948 | 1.92 | 1.06 |
| 0.70 | 2.12 | 1.36 | 2.98 | 1.76 |
| 0.75 | 2.73 | 1.95 | 4.67 | 3.02 |
| 0.80 | 3.44 | 2.76 | 7.21 | 5.25 |
| 0.85 | 4.83 | 3.76 | 10.6 | 8.71 |

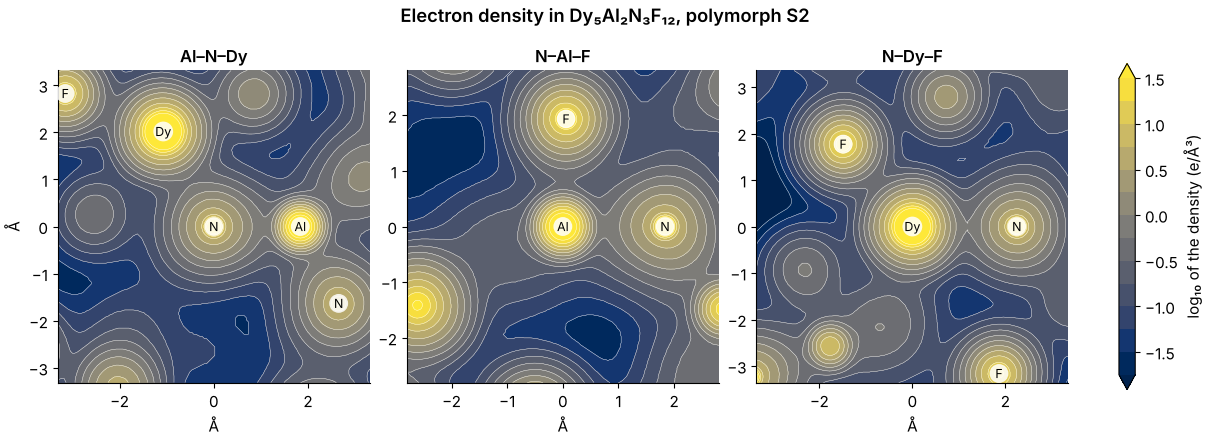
The density of all electrons in planes through Al–N–Dy, N–Al–F and N–Dy–F, with contours a quarter of a decade apart. Atoms within 0.35 Å of a plane are labelled.

The electron localisation function, ELF, is near 1 where electrons pair, 0.5 in a uniform gas, and near 0 between closed shells. It was found from the smooth valence orbitals on a grid of 36×48×84 points, so it is only qualitative near a nucleus, and means nothing inside the cores. These are its values along the same lines.

| Share | Al–N | Dy–N | Al–F | Dy–F |
| --- | --- | --- | --- | --- |
| 0.25 | 0.30 | 0.18 | 0.07 | 0.18 |
| 0.30 | 0.51 | 0.26 | 0.18 | 0.28 |
| 0.35 | 0.68 | 0.29 | 0.36 | 0.31 |
| 0.40 | 0.78 | 0.27 | 0.52 | 0.26 |
| 0.45 | 0.83 | 0.26 | 0.63 | 0.19 |
| 0.50 | 0.86 | 0.31 | 0.71 | 0.17 |
| 0.55 | 0.87 | 0.45 | 0.77 | 0.23 |
| 0.60 | 0.88 | 0.64 | 0.81 | 0.43 |
| 0.65 | 0.87 | 0.79 | 0.84 | 0.67 |
| 0.70 | 0.84 | 0.84 | 0.84 | 0.80 |
| 0.75 | 0.77 | 0.83 | 0.81 | 0.83 |

| Pair | Mean ELF where the density is least |
| --- | --- |
| Al–N | 0.80 |
| Dy–N | 0.34 |
| Al–F | 0.54 |
| Dy–F | 0.14 |

Only the outer shell of Al counts in this ELF, which raises it beside that element even where a bond is ionic. A high value there doesn't show covalent bonding.

Its maxima above 0.6 that lie over 0.45 Å from every nucleus mark bonding pairs, lone pairs, or the closed outer shell of an anion or a cation. One this close to a heavy atom can lie inside its core. In a void with almost no density the function is unreliable. Those over 0.5 Å beyond the nearest atom's covalent radius aren't listed. This is the highest beside each site.

| Nearest site | ELF | Fractional position | Distance (Å) | Next nearest | Its distance (Å) |
| --- | --- | --- | --- | --- | --- |
| N1 | 0.88 | 0.917 0.625 0.905 | 0.74 | Al1 | 1.12 |
| N2 | 0.88 | 0.417 0.542 0.095 | 0.78 | Al2 | 1.07 |
| N3 | 0.88 | 0.417 0.208 0.036 | 0.71 | Al4 | 1.14 |
| N4 | 0.87 | 0.917 0.229 0.976 | 0.72 | Al3 | 1.15 |
| N5 | 0.87 | 0.944 0.729 0.012 | 0.78 | Al1 | 1.08 |
| N6 | 0.87 | 0.444 0.750 0.988 | 0.71 | Al2 | 1.16 |
| F9 | 0.85 | 0.083 0.229 0.810 | 0.53 | Al3 | 2.18 |
| F5 | 0.85 | 0.639 0.833 0.690 | 0.55 | F7 | 2.37 |
| F10 | 0.85 | 0.583 0.062 0.214 | 0.52 | Al4 | 2.19 |
| F18 | 0.85 | 0.611 0.667 0.393 | 0.55 | F12 | 2.33 |
| F16 | 0.85 | 0.139 0.583 0.298 | 0.56 | F13 | 2.34 |
| F7 | 0.85 | 0.833 0.896 0.560 | 0.56 | F5 | 2.33 |
| F2 | 0.85 | 0.194 0.708 0.417 | 0.56 | Dy4 | 2.43 |
| F19 | 0.85 | 0.250 0.979 0.274 | 0.56 | F1 | 2.29 |
| F22 | 0.85 | 0.972 0.979 0.869 | 0.58 | Al1 | 2.16 |
| F21 | 0.85 | 0.472 0.854 0.143 | 0.53 | Al2 | 2.24 |
| F4 | 0.85 | 0.361 0.375 0.440 | 0.56 | F12 | 2.12 |
| F20 | 0.85 | 0.750 0.188 0.750 | 0.58 | Dy2 | 2.33 |
| F3 | 0.85 | 0.750 0.167 0.536 | 0.53 | F7 | 2.25 |
| F24 | 0.85 | 0.000 0.292 0.155 | 0.56 | F19 | 2.36 |
| F23 | 0.85 | 0.472 0.417 0.845 | 0.56 | F9 | 2.35 |
| F15 | 0.84 | 0.194 0.021 0.607 | 0.56 | Dy6 | 2.28 |
| F1 | 0.84 | 0.500 0.062 0.429 | 0.57 | F7 | 2.29 |
| F11 | 0.84 | 0.028 0.146 0.429 | 0.55 | Dy3 | 2.23 |
| F17 | 0.84 | 0.611 0.500 0.571 | 0.57 | F18 | 2.25 |
| F12 | 0.84 | 0.556 0.438 0.345 | 0.54 | Dy10 | 2.17 |
| F8 | 0.84 | 0.972 0.396 0.643 | 0.55 | Dy9 | 1.93 |
| F6 | 0.84 | 0.083 0.750 0.667 | 0.56 | Dy9 | 2.33 |
| F13 | 0.84 | 0.750 0.833 0.238 | 0.56 | F10 | 2.24 |
| F14 | 0.84 | 0.278 0.000 0.762 | 0.55 | Dy7 | 1.95 |
| Dy2 | 0.63 | 0.667 0.062 0.869 | 0.83 | F22 | 1.86 |
| Dy1 | 0.61 | 0.167 0.938 0.143 | 0.81 | F21 | 1.82 |

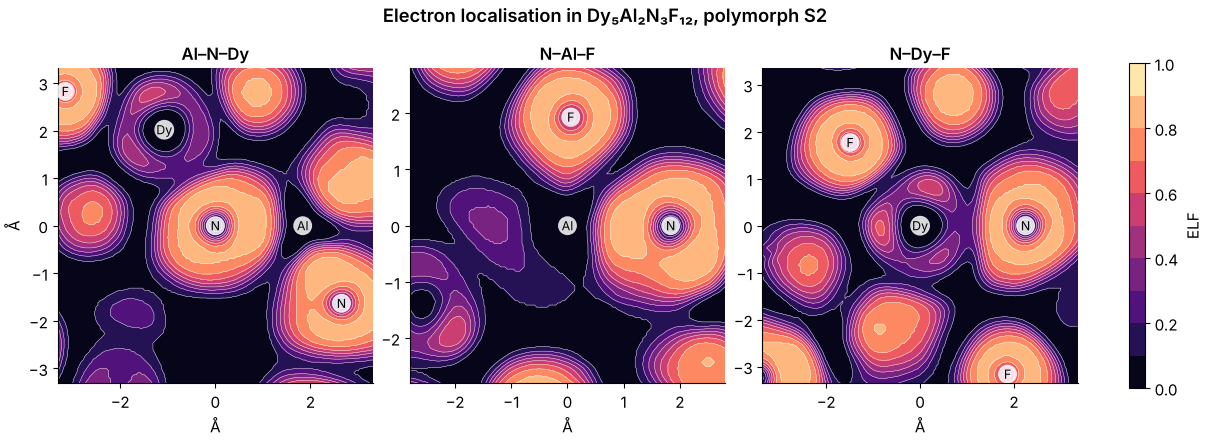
The electron localisation function of the valence electrons in planes through Al–N–Dy, N–Al–F and N–Dy–F. Atoms within 0.35 Å of a plane are labelled, and values inside their cores mean nothing. Any specks or ragged edges where the density is low are numerical noise.

VASP averages an electron's electrostatic energy in the smooth density over a small sphere round each nucleus. Between atoms of one element, a lower energy tends to bind the core electrons more tightly. It isn't a core level, which also feels exchange and correlation, and the true shape of the atom's own shells inside its sphere. So calculated core levels can split by more or less. These are VASP's values in eV, with the atoms in order of atomic number.

```
 average (electrostatic) potential at core
       1-120.4855       2-120.3837       3-120.3167       4-120.3419       5-120.4811
       6-120.5255       7-119.8858       8-119.7368       9-119.4723      10-119.2489
      11-119.6234      12-119.6516      13-118.9074      14-120.1338      15-119.5068
      16-119.7273      17-119.7703      18-119.7456      19-119.7863      20-119.7736
      21-119.5308      22-119.8452      23-120.2324      24-119.7920      25-119.6958
      26-119.7071      27-119.3626      28-119.2347      29-119.0480      30-118.9998
      31 -77.7039      32 -77.7441      33 -77.7668      34 -77.8067      35 -37.6690
      36 -37.8573      37 -39.0663      38 -39.1325      39 -39.2959      40 -39.0116
      41 -37.9723      42 -37.8289      43 -38.6696      44 -38.7550
```

| Site | Energy at the core (eV) | Below the element's mean (eV) | Madelung potential of the Bader charges (V) | Of the nominal charges (V) |
| --- | --- | --- | --- | --- |
| Dy1 | -37.669 | -0.86 | -20.87 | -31.07 |
| Dy2 | -37.857 | -0.67 | -20.88 | -30.97 |
| Dy3 | -39.066 | +0.54 | -21.59 | -26.85 |
| Dy4 | -39.133 | +0.61 | -21.77 | -26.90 |
| Dy5 | -39.296 | +0.77 | -21.67 | -26.80 |
| Dy6 | -39.012 | +0.49 | -21.93 | -27.34 |
| Dy7 | -37.972 | -0.55 | -20.55 | -29.27 |
| Dy8 | -37.829 | -0.70 | -20.41 | -29.32 |
| Dy9 | -38.670 | +0.14 | -20.97 | -27.74 |
| Dy10 | -38.755 | +0.23 | -21.21 | -27.99 |
| Al1 | -77.704 | -0.05 | -27.94 | -38.65 |
| Al2 | -77.744 | -0.01 | -27.88 | -38.61 |
| Al3 | -77.767 | +0.01 | -28.39 | -39.36 |
| Al4 | -77.807 | +0.05 | -28.36 | -39.46 |
| N1 | -120.486 | +0.06 | +26.70 | +34.17 |
| N2 | -120.384 | -0.04 | +26.60 | +33.98 |
| N3 | -120.317 | -0.11 | +25.63 | +32.84 |
| N4 | -120.342 | -0.08 | +25.61 | +32.74 |
| N5 | -120.481 | +0.06 | +26.22 | +33.64 |
| N6 | -120.525 | +0.10 | +26.07 | +33.42 |
| F1 | -119.886 | +0.29 | +8.47 | +12.48 |
| F2 | -119.737 | +0.14 | +8.13 | +12.06 |
| F3 | -119.472 | -0.13 | +7.23 | +11.09 |
| F4 | -119.249 | -0.35 | +7.54 | +11.33 |
| F5 | -119.623 | +0.02 | +8.46 | +12.18 |
| F6 | -119.652 | +0.05 | +8.45 | +12.24 |
| F7 | -118.907 | -0.69 | +6.98 | +10.75 |
| F8 | -120.134 | +0.53 | +8.95 | +13.14 |
| F9 | -119.507 | -0.09 | +9.58 | +11.05 |
| F10 | -119.727 | +0.13 | +9.83 | +11.56 |
| F11 | -119.770 | +0.17 | +8.49 | +12.37 |
| F12 | -119.746 | +0.14 | +8.52 | +12.21 |
| F13 | -119.786 | +0.19 | +8.48 | +12.32 |
| F14 | -119.774 | +0.17 | +8.24 | +11.89 |
| F15 | -119.531 | -0.07 | +7.44 | +11.25 |
| F16 | -119.845 | +0.24 | +8.70 | +12.47 |
| F17 | -120.232 | +0.63 | +9.53 | +13.83 |
| F18 | -119.792 | +0.19 | +8.54 | +12.61 |
| F19 | -119.696 | +0.10 | +8.50 | +12.20 |
| F20 | -119.707 | +0.11 | +8.35 | +12.08 |
| F21 | -119.363 | -0.24 | +9.68 | +10.78 |
| F22 | -119.235 | -0.37 | +9.45 | +10.46 |
| F23 | -119.048 | -0.55 | +9.17 | +11.17 |
| F24 | -119.000 | -0.60 | +9.15 | +11.02 |

The Madelung potentials are Ewald sums over point charges at the other nuclei. A higher one binds electrons more tightly, but it leaves out the atom's own charge and the shapes of its neighbours, so it need not follow small shifts. Their energy, E = ½ Σ qV, is -14.01 eV per atom with the Bader charges and -25.09 with the nominal ones.

## Thermal expansion and heat capacity of polymorph S2

The phonons here are calculated in the learned interatomic potential that was used for the structure search.

A harmonic crystal doesn't expand. A real one does because its frequencies change with strain, so that straining it can lower the phonons' free energy at the cost of some elastic energy. Two routes are taken. The first expands to first order about the static structure, which gives every direction. The second finds the least of the free energy over several volumes, which also gives the bulk modulus against temperature, but it keeps the static shape of the cell at each volume. Neither includes the change of frequency that the phonons' own amplitudes bring.

### Polymorph S2

The structure (P1, 44 atoms) was taken from DFT and relaxed again in the learned potential, since phonons need a structure at rest in the forces that are used. Its volume went from 13.213 to 13.450 Å³ per atom, a change of 1.8%, and the furthest that an atom moved within the cell was 0.043 Å. The conventional cell is then a = 5.582, b = 7.860 and c = 13.984 Å, with α = 75.2°, β = 89.0° and γ = 86.2°.

The force constants come from moving each of the 44 atoms of the primitive cell by ±0.02 Å along three axes, in a supercell of 2992 atoms whose shortest repeat is 36.6 Å. On a mesh of 10×8×4 wave vectors, which avoids Γ, the frequencies reach 26.35 THz and average 9.06 THz. The lowest is 0.30 THz, so none is imaginary.

The mesh's modes are spread as follows, per atom of the crystal. Each mode is divided among the elements by their shares of its kinetic energy.

| Frequency (THz) | All | N | F | Al | Dy |
| --- | --- | --- | --- | --- | --- |
| 0.00 to 0.88 | 0.0172 | 0.0004 | 0.0033 | 0.0005 | 0.0131 |
| 0.88 to 1.76 | 0.0862 | 0.0015 | 0.0163 | 0.0019 | 0.0665 |
| 1.76 to 2.64 | 0.1608 | 0.0029 | 0.0290 | 0.0033 | 0.1256 |
| 2.64 to 3.51 | 0.1933 | 0.0031 | 0.0435 | 0.0038 | 0.1431 |
| 3.51 to 4.39 | 0.1980 | 0.0027 | 0.0874 | 0.0041 | 0.1038 |
| 4.39 to 5.27 | 0.2422 | 0.0036 | 0.1419 | 0.0062 | 0.0904 |
| 5.27 to 6.15 | 0.1723 | 0.0024 | 0.1212 | 0.0042 | 0.0445 |
| 6.15 to 7.03 | 0.1418 | 0.0043 | 0.1088 | 0.0127 | 0.0160 |
| 7.03 to 7.91 | 0.1912 | 0.0062 | 0.1492 | 0.0161 | 0.0197 |
| 7.91 to 8.78 | 0.1999 | 0.0112 | 0.1534 | 0.0186 | 0.0168 |
| 8.78 to 9.66 | 0.2132 | 0.0169 | 0.1671 | 0.0172 | 0.0120 |
| 9.66 to 10.54 | 0.1851 | 0.0135 | 0.1440 | 0.0190 | 0.0085 |
| 10.54 to 11.42 | 0.1679 | 0.0147 | 0.1261 | 0.0207 | 0.0065 |
| 11.42 to 12.30 | 0.1500 | 0.0134 | 0.1144 | 0.0168 | 0.0053 |
| 12.30 to 13.18 | 0.1173 | 0.0202 | 0.0833 | 0.0100 | 0.0038 |
| 13.18 to 14.05 | 0.0642 | 0.0142 | 0.0428 | 0.0056 | 0.0017 |
| 14.05 to 14.93 | 0.1125 | 0.0313 | 0.0584 | 0.0208 | 0.0021 |
| 14.93 to 15.81 | 0.0636 | 0.0205 | 0.0302 | 0.0119 | 0.0011 |
| 15.81 to 16.69 | 0.0506 | 0.0231 | 0.0098 | 0.0172 | 0.0004 |
| 16.69 to 17.57 | 0.0182 | 0.0147 | 0.0008 | 0.0025 | 0.0001 |
| 17.57 to 18.45 | 0.0273 | 0.0213 | 0.0011 | 0.0047 | 0.0002 |
| 18.45 to 19.32 | 0.0426 | 0.0307 | 0.0013 | 0.0103 | 0.0003 |
| 19.32 to 20.20 | 0.0163 | 0.0083 | 0.0006 | 0.0074 | 0.0001 |
| 20.20 to 21.08 | 0.0320 | 0.0187 | 0.0012 | 0.0120 | 0.0001 |
| 21.96 to 22.84 | 0.0344 | 0.0267 | 0.0002 | 0.0074 | 0.0001 |
| 22.84 to 23.72 | 0.0219 | 0.0170 | 0.0002 | 0.0046 | 0.0001 |
| 23.72 to 24.60 | 0.0068 | 0.0054 | 0.0001 | 0.0013 | 0.0000 |
| 24.60 to 25.47 | 0.0341 | 0.0282 | 0.0004 | 0.0055 | 0.0000 |
| 25.47 to 26.35 | 0.0392 | 0.0322 | 0.0003 | 0.0067 | 0.0001 |

#### Heat capacity and entropy

With x = hν/kT, a mode adds k·x²eˣ/(eˣ − 1)² to the heat capacity, k[x/(eˣ − 1) − ln(1 − e⁻ˣ)] to the entropy, and hν/2 + kT ln(1 − e⁻ˣ) to the free energy. These are averaged over the mesh, and given per atom. The mean square frequency is 112.92 THz², which corresponds to a Debye temperature of (h/k)·√(5⟨ν²⟩/3) = 658 K.

| T (K) | Free energy (meV) | Energy (meV) | Entropy (k) | Cv (k) | Cv (J/(g K)) |
| --- | --- | --- | --- | --- | --- |
| 0 | 56.21 | 56.21 | 0.0000 | 0.0000 | 0.0000 |
| 30 | 56.14 | 56.37 | 0.0873 | 0.1949 | 0.0314 |
| 40 | 56.04 | 56.59 | 0.1612 | 0.3275 | 0.0527 |
| 50 | 55.86 | 56.93 | 0.2494 | 0.4690 | 0.0755 |
| 75 | 55.05 | 58.33 | 0.5074 | 0.8263 | 0.1330 |
| 100 | 53.65 | 60.48 | 0.7916 | 1.1594 | 0.1866 |
| 125 | 51.64 | 63.29 | 1.0823 | 1.4488 | 0.2332 |
| 150 | 48.99 | 66.68 | 1.3685 | 1.6905 | 0.2721 |
| 200 | 41.92 | 74.80 | 1.9077 | 2.0511 | 0.3301 |
| 250 | 32.63 | 84.19 | 2.3931 | 2.2930 | 0.3691 |
| 300 | 21.37 | 94.45 | 2.8268 | 2.4587 | 0.3957 |
| 350 | 8.34 | 105.31 | 3.2151 | 2.5753 | 0.4145 |
| 400 | −6.28 | 116.59 | 3.5647 | 2.6594 | 0.4280 |
| 450 | −22.33 | 128.19 | 3.8817 | 2.7217 | 0.4381 |
| 500 | −39.69 | 140.03 | 4.1710 | 2.7689 | 0.4457 |
| 600 | −77.89 | 164.19 | 4.6821 | 2.8339 | 0.4561 |
| 700 | −120.18 | 188.80 | 5.1223 | 2.8754 | 0.4628 |
| 800 | −166.02 | 213.71 | 5.5082 | 2.9032 | 0.4673 |
| 900 | −214.99 | 238.81 | 5.8513 | 2.9228 | 0.4704 |
| 1000 | −266.76 | 264.06 | 6.1600 | 2.9370 | 0.4727 |

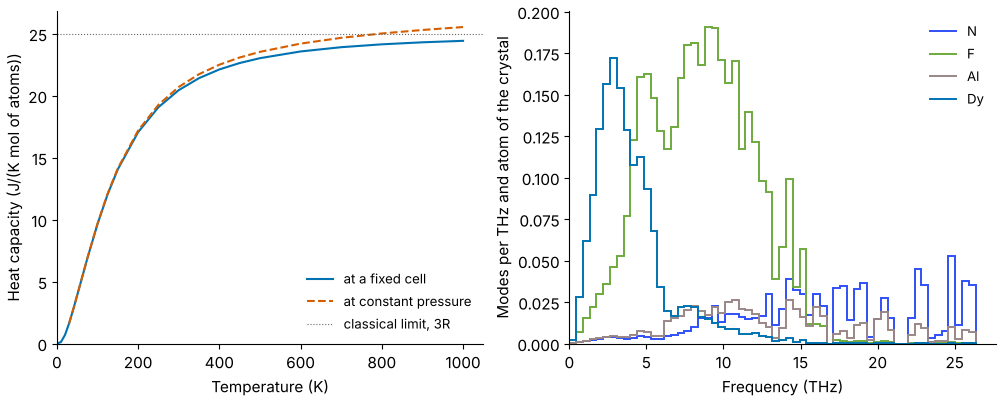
The lattice's heat capacity in S2 (left), and the density of the phonons from which it comes, divided among the elements by their shares of each mode's kinetic energy (right).

#### Stiffness

The cell was strained by ±0.6% in each of the six Voigt directions, with shears as engineering strains, and its atoms were relaxed each time. x, y and z are the Cartesian axes in which the conventional cell's unit vectors are a = (1.000, 0.000, 0.000), b = (0.066, 0.998, 0.000), c = (0.018, 0.256, 0.967). Stresses are in GPa, and positive in tension.

| Strain | xx | yy | zz | yz | xz | xy | Energy (meV/atom) | Largest shift (Å) |
| --- | --- | --- | --- | --- | --- | --- | --- | --- |
| +xx | 0.836 | 0.245 | 0.351 | −0.026 | −0.036 | 0.025 | 0.216 | 0.038 |
| −xx | −0.872 | −0.283 | −0.385 | 0.024 | 0.036 | −0.040 | 0.223 | 0.031 |
| +yy | 0.238 | 0.654 | 0.297 | 0.006 | −0.047 | −0.033 | 0.171 | 0.053 |
| −yy | −0.289 | −0.697 | −0.332 | −0.008 | 0.039 | 0.012 | 0.179 | 0.036 |
| +zz | 0.353 | 0.297 | 0.664 | −0.011 | −0.042 | −0.034 | 0.174 | 0.035 |
| −zz | −0.383 | −0.332 | −0.726 | 0.022 | 0.032 | 0.024 | 0.185 | 0.031 |
| +yz | −0.027 | 0.006 | −0.021 | 0.193 | 0.060 | 0.015 | 0.053 | 0.012 |
| −yz | 0.023 | −0.009 | 0.012 | −0.189 | −0.062 | −0.016 | 0.052 | 0.012 |
| +xz | −0.039 | −0.047 | −0.039 | 0.063 | 0.210 | −0.013 | 0.058 | 0.021 |
| −xz | 0.033 | 0.038 | 0.035 | −0.059 | −0.219 | 0.009 | 0.059 | 0.019 |
| +xy | 0.029 | −0.028 | −0.032 | 0.015 | −0.012 | 0.215 | 0.059 | 0.023 |
| −xy | −0.036 | 0.016 | 0.024 | −0.016 | 0.009 | −0.220 | 0.060 | 0.020 |

Each column of the stiffness is the difference between two such stresses over 0.012. So C₁₁ = (0.836 − (−0.872))/0.012 = 142.3 GPa. Making the matrix symmetric and giving it the relaxed structure's symmetry changes no entry by more than 0.1 GPa.

| C (GPa) | xx | yy | zz | yz | xz | xy |
| --- | --- | --- | --- | --- | --- | --- |
| xx | 142.3 | 43.9 | 61.3 | −4.2 | −6.0 | 5.4 |
| yy | 43.9 | 112.7 | 52.4 | 1.2 | −7.1 | −3.7 |
| zz | 61.3 | 52.4 | 115.8 | −2.7 | −6.2 | −4.7 |
| yz | −4.2 | 1.2 | −2.7 | 31.8 | 10.2 | 2.6 |
| xz | −6.0 | −7.1 | −6.2 | 10.2 | 35.7 | −1.8 |
| xy | 5.4 | −3.7 | −4.7 | 2.6 | −1.8 | 36.3 |

Its least eigenvalue is 22.1 GPa, so it resists every strain. Its inverse is the compliance S, and one over the sum of S's upper left nine entries is the static bulk modulus under even pressure, 73.9 GPa.

#### Grüneisen parameters

The force constants were calculated again in each of the twelve strained cells. A mode with eigenvector e and angular frequency ω then has γᵢ = −⟨e|∂D/∂εᵢ|e⟩/(2ω²) = −∂ln ω/∂εᵢ, where D is the dynamical matrix, and its volume parameter is the mean of γ along x, y and z. The optical modes at Γ are these. Modes within 0.005 THz share their mean. No separate long-range electric term is added to the phonons, so the splitting of longitudinal from transverse optical modes is missing at Γ and rough near it.

| Mode | THz | Mostly | γ xx | γ yy | γ zz | γ volume |
| --- | --- | --- | --- | --- | --- | --- |
| 4 | 1.02 | Dy 80% | 12.71 | 18.17 | 7.30 | 12.73 |
| 5 | 1.27 | Dy 80% | −1.24 | 0.37 | 5.91 | 1.68 |
| 6 | 1.71 | Dy 70% | 1.90 | 1.25 | 0.42 | 1.19 |
| 7 | 1.93 | Dy 74% | 2.95 | 2.87 | 2.55 | 2.79 |
| 8 | 2.11 | Dy 72% | 0.05 | −0.15 | 0.83 | 0.24 |
| 9 | 2.16 | Dy 78% | 0.71 | 0.28 | 1.15 | 0.71 |
| 10 | 2.27 | Dy 83% | −0.56 | −0.34 | 2.09 | 0.40 |
| 11 | 2.54 | Dy 75% | 1.16 | 0.23 | 1.24 | 0.88 |
| 12 | 2.60 | Dy 87% | 0.26 | 0.30 | 1.04 | 0.54 |
| 13 | 2.64 | Dy 78% | 0.36 | 0.59 | 0.93 | 0.63 |
| 14 | 2.79 | Dy 78% | 1.04 | 1.34 | 0.54 | 0.98 |
| 15 | 3.06 | Dy 70% | 1.27 | 0.64 | 1.71 | 1.21 |
| 16 | 3.15 | Dy 73% | 3.21 | 4.04 | 3.35 | 3.53 |
| 17 | 3.24 | Dy 75% | 0.23 | 0.28 | 0.45 | 0.32 |
| 18 | 3.38 | Dy 65% | 0.84 | −0.49 | 1.04 | 0.46 |
| 19 | 3.41 | Dy 77% | 1.04 | 1.38 | 0.77 | 1.06 |
| 20 | 3.47 | Dy 74% | 1.12 | 1.13 | 0.96 | 1.07 |
| 21 | 3.59 | Dy 55% | 0.65 | 0.37 | 0.72 | 0.58 |
| 22 | 3.69 | Dy 79% | 0.97 | 0.93 | 1.16 | 1.02 |
| 23 | 3.76 | Dy 74% | 1.46 | 0.57 | 1.28 | 1.10 |
| 24 | 3.87 | Dy 51% | 1.06 | 0.47 | 1.56 | 1.03 |
| 25 | 3.99 | F 53% | 0.97 | 0.55 | 0.83 | 0.79 |
| 26 | 4.04 | F 63% | 0.73 | 0.31 | 0.98 | 0.67 |
| 27 | 4.14 | F 66% | 1.54 | −0.18 | 1.69 | 1.02 |
| 28 | 4.19 | F 59% | 1.13 | 0.22 | 1.47 | 0.94 |
| 29 | 4.31 | Dy 62% | 1.62 | 0.96 | 2.09 | 1.55 |
| 30 | 4.40 | F 69% | 0.62 | 0.42 | 1.58 | 0.87 |
| 31 | 4.49 | F 63% | 1.00 | 0.82 | 1.39 | 1.07 |
| 32 | 4.57 | F 56% | 1.37 | 0.74 | 1.67 | 1.26 |
| 33 | 4.60 | F 65% | 1.32 | −0.16 | 1.74 | 0.96 |
| 34 | 4.68 | Dy 62% | 1.04 | 0.89 | 1.12 | 1.02 |
| 35 | 4.88 | F 72% | 0.91 | 0.80 | 0.86 | 0.86 |
| 36 | 4.95 | F 51% | 0.62 | 0.26 | 1.45 | 0.78 |
| 37 | 5.01 | Dy 51% | 0.81 | 1.16 | 1.38 | 1.12 |
| 38 | 5.10 | F 61% | 0.99 | 0.68 | 0.73 | 0.80 |
| 39 | 5.28 | F 56% | 0.65 | 0.68 | 0.63 | 0.65 |
| 40 | 5.31 | F 56% | 1.92 | 0.58 | 1.36 | 1.29 |
| 41 | 5.36 | F 71% | 0.20 | 0.59 | 0.15 | 0.31 |
| 42 | 5.51 | F 75% | 0.55 | 0.86 | 0.79 | 0.73 |
| 43 | 5.56 | Dy 50% | 0.59 | 0.77 | 0.96 | 0.77 |
| 44 | 5.59 | F 68% | 0.80 | 0.47 | 0.94 | 0.74 |
| 45 | 5.79 | F 70% | 0.84 | 0.73 | 1.18 | 0.92 |
| 46 | 5.86 | F 80% | 1.05 | 0.68 | 0.59 | 0.77 |
| 47 | 5.97 | F 78% | 1.14 | 1.64 | 2.22 | 1.67 |
| 48 | 6.32 | F 75% | 1.65 | 0.53 | 2.26 | 1.48 |
| 49 | 6.33 | F 64% | 0.78 | 1.14 | 1.41 | 1.11 |
| 50 | 6.39 | F 77% | 0.94 | 0.76 | 0.38 | 0.69 |
| 51 | 6.58 | F 72% | 1.00 | 0.96 | 1.57 | 1.18 |
| 52 | 6.70 | F 85% | 1.55 | 1.08 | 1.69 | 1.44 |
| 53 | 6.86 | F 89% | 1.74 | 1.11 | 1.73 | 1.53 |
| 54 | 7.10 | F 83% | 0.67 | 0.96 | 0.96 | 0.86 |
| 55 | 7.14 | F 82% | 1.13 | 0.47 | 1.27 | 0.96 |
| 56 | 7.26 | F 90% | 1.35 | 1.35 | 1.34 | 1.35 |
| 57 | 7.32 | F 65% | 0.88 | 1.09 | 1.05 | 1.01 |
| 58 | 7.46 | F 69% | 0.90 | 0.33 | 1.82 | 1.02 |
| 59 | 7.54 | F 63% | 0.73 | 0.76 | 0.83 | 0.78 |
| 60 | 7.61 | F 79% | 1.25 | 0.56 | 1.66 | 1.16 |
| 61 | 7.74 | F 79% | 0.83 | 0.86 | 0.86 | 0.85 |
| 62 | 7.93 | F 81% | 0.70 | 0.87 | 1.23 | 0.93 |
| 63 | 7.96 | F 89% | 1.71 | 1.39 | 1.97 | 1.69 |
| 64 | 8.06 | F 86% | 1.89 | 1.82 | 2.32 | 2.01 |
| 65 | 8.10 | F 67% | 0.81 | 0.46 | 1.13 | 0.80 |
| 66 | 8.19 | F 77% | 0.91 | 1.76 | 0.86 | 1.18 |
| 67 | 8.30 | F 88% | 0.83 | 0.90 | 1.08 | 0.94 |
| 68 | 8.39 | F 64% | 0.97 | 1.15 | 1.61 | 1.24 |
| 69 | 8.48 | F 76% | 1.31 | 1.40 | 2.28 | 1.66 |
| 70 | 8.58 | F 81% | 0.81 | 0.81 | 1.50 | 1.04 |
| 71 | 8.66 | F 72% | 1.20 | 0.85 | 1.20 | 1.08 |
| 72 | 8.67 | F 80% | 1.38 | 1.18 | 1.38 | 1.31 |
| 73 | 8.86 | F 84% | 1.26 | 0.99 | 1.39 | 1.21 |
| 74 | 8.92 | F 84% | 1.44 | 1.09 | 1.68 | 1.40 |
| 75 | 9.10 | F 55% | 0.99 | 0.90 | 1.27 | 1.06 |
| 76 | 9.16 | F 90% | 0.90 | 0.94 | 2.53 | 1.46 |
| 77 | 9.24 | F 85% | 0.97 | 1.11 | 1.65 | 1.24 |
| 78 | 9.37 | F 76% | 0.89 | 0.61 | 1.54 | 1.01 |
| 79 | 9.44 | F 64% | 0.90 | 1.14 | 1.25 | 1.10 |
| 80 | 9.56 | F 63% | 0.91 | 0.87 | 0.66 | 0.81 |
| 81 | 9.70 | F 94% | 1.06 | 0.56 | 1.03 | 0.88 |
| 82 | 9.80 | F 67% | 1.06 | 0.70 | 1.11 | 0.96 |
| 83 | 9.84 | F 78% | 0.75 | 0.47 | 0.81 | 0.68 |
| 84 | 9.94 | F 88% | 1.59 | 1.40 | 1.21 | 1.40 |
| 85 | 10.10 | F 91% | 0.99 | 0.32 | 0.71 | 0.67 |
| 86 | 10.25 | F 79% | 1.23 | 0.87 | 1.20 | 1.10 |
| 87 | 10.33 | F 88% | 1.22 | 0.92 | 1.37 | 1.17 |
| 88 | 10.47 | F 86% | 1.59 | 1.07 | 1.49 | 1.38 |
| 89 | 10.57 | F 67% | 0.50 | 0.54 | 0.68 | 0.57 |
| 90 | 10.66 | F 69% | 0.66 | 0.58 | 0.77 | 0.67 |
| 91 | 10.82 | F 95% | 1.20 | 0.62 | 1.18 | 1.00 |
| 92 | 10.91 | F 82% | 1.13 | 1.20 | 0.78 | 1.04 |
| 93 | 11.07 | F 87% | 0.43 | 0.19 | 0.34 | 0.32 |
| 94 | 11.20 | F 70% | 0.51 | 0.58 | 0.84 | 0.65 |
| 95 | 11.27 | F 69% | 0.43 | 0.52 | 0.27 | 0.41 |
| 96 | 11.37 | F 57% | 0.58 | 0.48 | 0.56 | 0.54 |
| 97 | 11.57 | F 81% | 0.56 | 0.71 | 0.78 | 0.68 |
| 98 | 11.61 | F 78% | −0.22 | 0.32 | −0.42 | −0.11 |
| 99 | 11.82 | F 83% | 0.64 | 0.38 | 0.50 | 0.51 |
| 100 | 11.96 | F 69% | 0.33 | 0.29 | 0.37 | 0.33 |
| 101 | 12.10 | F 73% | 0.24 | 0.39 | 0.45 | 0.36 |
| 102 | 12.18 | F 73% | 0.88 | 0.81 | 1.33 | 1.01 |
| 103 | 12.33 | F 72% | 0.44 | 0.91 | 0.62 | 0.65 |
| 104 | 12.42 | F 91% | 0.50 | 2.24 | 0.44 | 1.06 |
| 105 | 12.71 | F 46% | 0.78 | 0.97 | 0.76 | 0.84 |
| 106 | 12.81 | F 67% | 0.48 | 0.61 | 0.60 | 0.56 |
| 107 | 12.89 | F 55% | 0.49 | 0.60 | 0.82 | 0.64 |
| 108 | 13.00 | F 52% | 0.68 | 0.90 | 0.87 | 0.82 |
| 109 | 13.60 | F 83% | 1.13 | 1.27 | 0.91 | 1.10 |
| 110 | 14.02 | F 86% | 0.39 | 0.76 | 0.34 | 0.50 |
| 111 | 14.15 | F 70% | 0.44 | 1.39 | 0.53 | 0.79 |
| 112 | 14.23 | F 48% | 0.83 | 0.84 | 0.60 | 0.76 |
| 113 | 14.35 | F 49% | 0.86 | 0.94 | 0.62 | 0.80 |
| 114 | 14.55 | N 56% | 0.87 | 0.80 | 0.46 | 0.71 |
| 115 | 14.60 | F 50% | −0.16 | 1.56 | −0.61 | 0.26 |
| 116 | 15.20 | N 45% | 0.61 | 0.77 | 0.56 | 0.65 |
| 117 | 15.22 | F 71% | 0.52 | 1.04 | 0.22 | 0.59 |
| 118 | 15.56 | N 39% | 0.73 | 0.81 | 0.43 | 0.66 |
| 119 | 16.07 | Al 46% | 0.79 | 1.79 | 0.12 | 0.90 |
| 120 | 16.24 | Al 60% | 1.38 | 1.23 | 0.25 | 0.95 |
| 121 | 17.55 | N 77% | 1.63 | 0.36 | 0.66 | 0.88 |
| 122 | 17.99 | N 76% | 0.95 | 1.03 | 0.45 | 0.81 |
| 123 | 18.60 | N 65% | 1.21 | 0.89 | 0.75 | 0.95 |
| 124 | 19.01 | N 84% | 0.96 | 0.75 | 0.45 | 0.72 |
| 125 | 20.47 | N 50% | 1.15 | 0.58 | 0.59 | 0.78 |
| 126 | 20.67 | N 71% | 1.49 | 0.55 | 0.74 | 0.93 |
| 127 | 21.95 | N 76% | 1.46 | 0.57 | 1.36 | 1.13 |
| 128 | 22.46 | N 76% | 1.95 | 1.64 | 0.21 | 1.27 |
| 129 | 22.85 | N 81% | 1.17 | 0.44 | 1.20 | 0.93 |
| 130 | 24.71 | N 85% | 0.44 | 0.68 | 1.11 | 0.74 |
| 131 | 25.50 | N 79% | 0.55 | 0.84 | 1.10 | 0.83 |
| 132 | 26.32 | N 86% | 2.00 | 1.08 | 0.23 | 1.10 |

Over the whole mesh, with the branches numbered by frequency at each wave vector:

| Branch | Range (THz) | Mean γ | Its standard deviation | Heat capacity at 300 K (k) | Mostly |
| --- | --- | --- | --- | --- | --- |
| 1 | 0.30 to 1.10 | 8.97 | 3.64 | 0.998 | Dy 79% |
| 2 | 0.33 to 1.53 | 2.47 | 1.30 | 0.997 | Dy 77% |
| 3 | 0.57 to 1.68 | 2.59 | 2.74 | 0.996 | Dy 76% |
| 4 | 1.00 to 1.86 | 1.41 | 2.04 | 0.995 | Dy 77% |
| 5 | 1.25 to 1.96 | 1.60 | 1.24 | 0.994 | Dy 77% |
| 6 | 1.45 to 2.07 | 1.03 | 0.82 | 0.992 | Dy 79% |
| 7 | 1.83 to 2.22 | 0.83 | 0.59 | 0.991 | Dy 78% |
| 8 | 1.98 to 2.28 | 0.67 | 0.56 | 0.990 | Dy 78% |
| 9 | 2.10 to 2.41 | 0.74 | 0.51 | 0.989 | Dy 78% |
| 10 | 2.27 to 2.53 | 0.71 | 0.42 | 0.988 | Dy 78% |
| 11 | 2.43 to 2.66 | 1.13 | 0.61 | 0.987 | Dy 77% |
| 12 | 2.53 to 2.74 | 0.85 | 0.41 | 0.985 | Dy 76% |
| 13 | 2.66 to 2.84 | 1.02 | 0.54 | 0.984 | Dy 76% |
| 14 | 2.75 to 2.95 | 0.78 | 0.36 | 0.983 | Dy 77% |
| 15 | 2.85 to 3.06 | 0.99 | 0.53 | 0.982 | Dy 75% |
| 16 | 2.93 to 3.14 | 0.96 | 0.63 | 0.981 | Dy 75% |
| 17 | 3.01 to 3.27 | 0.80 | 0.39 | 0.979 | Dy 75% |
| 18 | 3.10 to 3.35 | 0.82 | 0.27 | 0.978 | Dy 74% |
| 19 | 3.21 to 3.44 | 0.83 | 0.24 | 0.977 | Dy 71% |
| 20 | 3.31 to 3.58 | 0.80 | 0.19 | 0.975 | Dy 69% |
| 21 | 3.44 to 3.66 | 0.80 | 0.26 | 0.974 | Dy 68% |
| 22 | 3.53 to 3.75 | 0.86 | 0.29 | 0.972 | Dy 65% |
| 23 | 3.64 to 3.88 | 0.90 | 0.32 | 0.970 | Dy 61% |
| 24 | 3.76 to 4.00 | 0.94 | 0.26 | 0.969 | Dy 55% |
| 25 | 3.88 to 4.08 | 1.23 | 0.51 | 0.967 | F 49% |
| 26 | 3.99 to 4.15 | 1.15 | 0.44 | 0.965 | F 52% |
| 27 | 4.11 to 4.26 | 1.01 | 0.26 | 0.964 | F 49% |
| 28 | 4.17 to 4.36 | 0.98 | 0.20 | 0.962 | F 52% |
| 29 | 4.28 to 4.47 | 1.04 | 0.24 | 0.960 | F 55% |
| 30 | 4.38 to 4.57 | 0.99 | 0.21 | 0.959 | F 59% |
| 31 | 4.45 to 4.62 | 0.95 | 0.23 | 0.957 | F 57% |
| 32 | 4.53 to 4.67 | 0.89 | 0.21 | 0.956 | F 56% |
| 33 | 4.58 to 4.75 | 0.97 | 0.23 | 0.955 | F 53% |
| 34 | 4.68 to 4.87 | 1.10 | 0.23 | 0.953 | F 56% |
| 35 | 4.76 to 4.93 | 1.04 | 0.18 | 0.951 | F 59% |
| 36 | 4.86 to 5.02 | 0.97 | 0.24 | 0.950 | F 58% |
| 37 | 4.95 to 5.07 | 1.01 | 0.28 | 0.948 | F 61% |
| 38 | 5.02 to 5.16 | 0.87 | 0.28 | 0.946 | F 61% |
| 39 | 5.11 to 5.28 | 0.90 | 0.18 | 0.945 | F 63% |
| 40 | 5.21 to 5.33 | 0.86 | 0.24 | 0.943 | F 66% |
| 41 | 5.28 to 5.41 | 1.02 | 0.29 | 0.941 | F 62% |
| 42 | 5.38 to 5.55 | 1.02 | 0.31 | 0.939 | F 65% |
| 43 | 5.49 to 5.65 | 1.16 | 0.28 | 0.936 | F 68% |
| 44 | 5.57 to 5.82 | 1.07 | 0.26 | 0.934 | F 74% |
| 45 | 5.69 to 5.85 | 1.06 | 0.18 | 0.932 | F 73% |
| 46 | 5.80 to 5.99 | 1.17 | 0.17 | 0.929 | F 76% |
| 47 | 5.96 to 6.15 | 1.03 | 0.23 | 0.925 | F 77% |
| 48 | 6.08 to 6.32 | 1.14 | 0.19 | 0.921 | F 73% |
| 49 | 6.24 to 6.42 | 1.20 | 0.23 | 0.919 | F 77% |
| 50 | 6.36 to 6.62 | 1.22 | 0.23 | 0.915 | F 78% |
| 51 | 6.55 to 6.82 | 0.92 | 0.27 | 0.910 | F 73% |
| 52 | 6.61 to 6.93 | 1.06 | 0.20 | 0.907 | F 78% |
| 53 | 6.83 to 7.03 | 1.23 | 0.25 | 0.904 | F 83% |
| 54 | 6.89 to 7.14 | 1.03 | 0.12 | 0.901 | F 78% |
| 55 | 7.05 to 7.25 | 1.05 | 0.12 | 0.898 | F 82% |
| 56 | 7.21 to 7.32 | 1.14 | 0.13 | 0.895 | F 78% |
| 57 | 7.31 to 7.50 | 1.00 | 0.15 | 0.891 | F 74% |
| 58 | 7.40 to 7.56 | 0.99 | 0.19 | 0.889 | F 75% |
| 59 | 7.49 to 7.66 | 1.15 | 0.18 | 0.886 | F 78% |
| 60 | 7.59 to 7.75 | 1.18 | 0.25 | 0.883 | F 77% |
| 61 | 7.69 to 7.88 | 1.10 | 0.18 | 0.880 | F 78% |
| 62 | 7.81 to 7.95 | 1.36 | 0.20 | 0.877 | F 82% |
| 63 | 7.93 to 8.10 | 1.38 | 0.22 | 0.874 | F 81% |
| 64 | 7.97 to 8.19 | 1.49 | 0.24 | 0.872 | F 78% |
| 65 | 8.08 to 8.25 | 1.03 | 0.17 | 0.869 | F 72% |
| 66 | 8.16 to 8.36 | 0.98 | 0.11 | 0.866 | F 74% |
| 67 | 8.24 to 8.46 | 1.05 | 0.13 | 0.863 | F 80% |
| 68 | 8.31 to 8.60 | 1.10 | 0.12 | 0.860 | F 75% |
| 69 | 8.42 to 8.74 | 1.24 | 0.21 | 0.857 | F 73% |
| 70 | 8.53 to 8.84 | 1.33 | 0.24 | 0.853 | F 80% |
| 71 | 8.60 to 8.92 | 1.30 | 0.17 | 0.851 | F 80% |
| 72 | 8.70 to 8.97 | 1.29 | 0.13 | 0.848 | F 81% |
| 73 | 8.79 to 9.05 | 1.27 | 0.13 | 0.846 | F 79% |
| 74 | 8.91 to 9.18 | 1.33 | 0.14 | 0.843 | F 83% |
| 75 | 9.06 to 9.31 | 1.19 | 0.12 | 0.839 | F 77% |
| 76 | 9.11 to 9.40 | 1.14 | 0.11 | 0.836 | F 73% |
| 77 | 9.23 to 9.44 | 1.20 | 0.18 | 0.833 | F 76% |
| 78 | 9.36 to 9.53 | 1.12 | 0.17 | 0.830 | F 77% |
| 79 | 9.44 to 9.62 | 1.13 | 0.18 | 0.827 | F 80% |
| 80 | 9.49 to 9.73 | 1.03 | 0.17 | 0.824 | F 79% |
| 81 | 9.61 to 9.85 | 0.85 | 0.16 | 0.820 | F 82% |
| 82 | 9.74 to 9.98 | 0.82 | 0.16 | 0.816 | F 80% |
| 83 | 9.85 to 10.08 | 1.00 | 0.16 | 0.813 | F 82% |
| 84 | 9.94 to 10.17 | 1.06 | 0.17 | 0.810 | F 75% |
| 85 | 10.08 to 10.25 | 0.98 | 0.15 | 0.806 | F 76% |
| 86 | 10.18 to 10.34 | 0.97 | 0.13 | 0.803 | F 78% |
| 87 | 10.31 to 10.47 | 0.98 | 0.16 | 0.799 | F 75% |
| 88 | 10.40 to 10.54 | 0.92 | 0.17 | 0.796 | F 73% |
| 89 | 10.52 to 10.70 | 0.87 | 0.16 | 0.792 | F 75% |
| 90 | 10.60 to 10.81 | 0.86 | 0.19 | 0.789 | F 74% |
| 91 | 10.67 to 10.92 | 1.08 | 0.19 | 0.786 | F 83% |
| 92 | 10.76 to 11.05 | 0.76 | 0.21 | 0.782 | F 72% |
| 93 | 10.86 to 11.15 | 0.69 | 0.17 | 0.778 | F 77% |
| 94 | 10.99 to 11.21 | 0.54 | 0.19 | 0.774 | F 79% |
| 95 | 11.15 to 11.32 | 0.49 | 0.18 | 0.769 | F 74% |
| 96 | 11.34 to 11.56 | 0.26 | 0.11 | 0.762 | F 60% |
| 97 | 11.51 to 11.68 | 0.47 | 0.15 | 0.757 | F 79% |
| 98 | 11.59 to 11.77 | 0.44 | 0.15 | 0.754 | F 85% |
| 99 | 11.66 to 11.90 | 0.38 | 0.16 | 0.750 | F 76% |
| 100 | 11.87 to 12.02 | 0.36 | 0.17 | 0.744 | F 72% |
| 101 | 11.96 to 12.19 | 0.39 | 0.15 | 0.740 | F 74% |
| 102 | 12.13 to 12.30 | 0.68 | 0.15 | 0.734 | F 80% |
| 103 | 12.28 to 12.48 | 0.78 | 0.07 | 0.729 | F 82% |
| 104 | 12.40 to 12.69 | 0.73 | 0.12 | 0.724 | F 76% |
| 105 | 12.51 to 12.80 | 0.57 | 0.19 | 0.717 | F 54% |
| 106 | 12.78 to 13.06 | 0.92 | 0.17 | 0.709 | F 73% |
| 107 | 12.88 to 13.14 | 0.89 | 0.17 | 0.704 | F 72% |
| 108 | 12.99 to 13.77 | 0.77 | 0.10 | 0.691 | F 66% |
| 109 | 13.49 to 13.96 | 0.84 | 0.14 | 0.681 | F 62% |
| 110 | 13.93 to 14.09 | 0.62 | 0.08 | 0.669 | F 70% |
| 111 | 14.01 to 14.25 | 0.68 | 0.08 | 0.664 | F 66% |
| 112 | 14.18 to 14.31 | 0.76 | 0.09 | 0.660 | F 66% |
| 113 | 14.27 to 14.44 | 0.76 | 0.07 | 0.656 | F 51% |
| 114 | 14.40 to 14.66 | 0.53 | 0.14 | 0.649 | F 44% |
| 115 | 14.61 to 14.94 | 0.59 | 0.15 | 0.640 | N 42% |
| 116 | 14.97 to 15.24 | 0.62 | 0.07 | 0.627 | F 46% |
| 117 | 15.21 to 15.32 | 0.67 | 0.04 | 0.622 | F 63% |
| 118 | 15.49 to 15.92 | 0.76 | 0.05 | 0.606 | N 41% |
| 119 | 15.81 to 16.34 | 0.90 | 0.09 | 0.592 | N 50% |
| 120 | 16.19 to 16.63 | 0.79 | 0.08 | 0.581 | N 43% |
| 121 | 17.17 to 17.79 | 0.83 | 0.05 | 0.543 | N 80% |
| 122 | 17.62 to 18.25 | 0.77 | 0.06 | 0.525 | N 78% |
| 123 | 18.56 to 19.04 | 0.80 | 0.06 | 0.497 | N 74% |
| 124 | 18.85 to 19.52 | 0.86 | 0.04 | 0.484 | N 69% |
| 125 | 19.77 to 20.46 | 0.81 | 0.04 | 0.449 | Al 49% |
| 126 | 20.29 to 20.92 | 0.89 | 0.02 | 0.433 | N 63% |
| 127 | 21.99 to 22.91 | 1.05 | 0.05 | 0.375 | N 76% |
| 128 | 22.51 to 23.09 | 1.07 | 0.10 | 0.365 | N 79% |
| 129 | 22.64 to 24.78 | 1.05 | 0.12 | 0.339 | N 80% |
| 130 | 24.71 to 25.02 | 0.79 | 0.07 | 0.309 | N 84% |
| 131 | 25.29 to 26.18 | 0.86 | 0.06 | 0.287 | N 79% |
| 132 | 25.58 to 26.35 | 1.07 | 0.04 | 0.278 | N 84% |

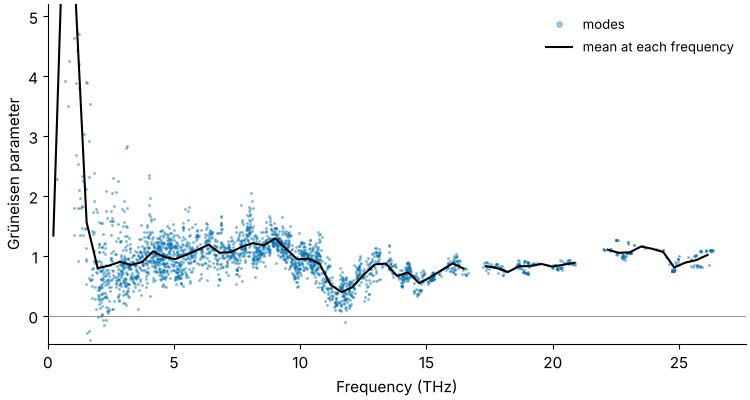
The volume Grüneisen parameters of 2,500 modes of S2 picked at random from the mesh, of which 27 lie outside the plot. A positive one softens as the crystal swells. Modes with a negative one hold 0.6% of the heat capacity at 300 K.

#### Expansion to first order

Warming at a fixed cell builds up a thermal pressure, positive in compression, whose slope with temperature is Σ c·γᵢ/V over the modes, where c is a mode's heat capacity. Letting the cell yield turns that into α = S·Σ c·γ/V. At 300 K, Cv = 2.4587 k per atom and V = 13.450 Å³ per atom, so Cv/V = 2.5238 MPa/K.

| Direction | γ, weighted by heat capacity | Thermal pressure's slope (MPa/K) | α (10⁻⁶/K) |
| --- | --- | --- | --- |
| xx | 1.041 | 2.628 | 7.16 |
| yy | 0.917 | 2.314 | 9.99 |
| zz | 1.215 | 3.067 | 19.16 |
| yz | −0.013 | −0.032 | −3.67 |
| xz | 0.064 | 0.162 | 12.56 |
| xy | 0.097 | 0.244 | 10.04 |

The first three add up to a volume coefficient of 36.3×10⁻⁶/K, and the shears are engineering strains. The tensor's principal values are 1.2, 13.2, 21.9×10⁻⁶/K. Zero-point motion alone swells the static cell by 0.80% in volume. The heat capacity at constant pressure adds T·V·α·C·α, which is 0.0308 k per atom at 300 K.

| T (K) | γ = αBV/Cv | α along a (10⁻⁶/K) | along b | along c | α volume | Volume over the static one (%) | Cp (J/(K mol of atoms)) |
| --- | --- | --- | --- | --- | --- | --- | --- |
| 30 | 2.400 | 0.26 | 3.24 | 2.52 | 6.50 | 0.813 | 1.623 |
| 40 | 1.877 | 0.54 | 3.64 | 3.81 | 8.54 | 0.821 | 2.727 |
| 50 | 1.621 | 0.91 | 3.95 | 5.09 | 10.56 | 0.830 | 3.905 |
| 75 | 1.355 | 1.98 | 4.69 | 8.13 | 15.54 | 0.863 | 6.885 |
| 100 | 1.247 | 2.99 | 5.54 | 10.72 | 20.06 | 0.908 | 9.670 |
| 125 | 1.186 | 3.86 | 6.44 | 12.74 | 23.86 | 0.963 | 12.097 |
| 150 | 1.148 | 4.60 | 7.32 | 14.24 | 26.94 | 1.026 | 14.131 |
| 200 | 1.103 | 5.74 | 8.79 | 16.16 | 31.40 | 1.173 | 17.185 |
| 250 | 1.078 | 6.56 | 9.87 | 17.25 | 34.33 | 1.338 | 19.258 |
| 300 | 1.064 | 7.16 | 10.64 | 17.91 | 36.31 | 1.515 | 20.699 |
| 350 | 1.055 | 7.60 | 11.19 | 18.33 | 37.70 | 1.700 | 21.732 |
| 400 | 1.048 | 7.93 | 11.59 | 18.62 | 38.70 | 1.891 | 22.495 |
| 450 | 1.044 | 8.19 | 11.89 | 18.83 | 39.44 | 2.087 | 23.076 |
| 500 | 1.041 | 8.38 | 12.12 | 18.98 | 40.00 | 2.285 | 23.531 |
| 600 | 1.036 | 8.65 | 12.43 | 19.18 | 40.77 | 2.690 | 24.195 |
| 700 | 1.034 | 8.83 | 12.63 | 19.30 | 41.27 | 3.100 | 24.662 |
| 800 | 1.032 | 8.95 | 12.77 | 19.39 | 41.60 | 3.514 | 25.014 |
| 900 | 1.031 | 9.03 | 12.86 | 19.44 | 41.83 | 3.931 | 25.296 |
| 1000 | 1.030 | 9.10 | 12.93 | 19.48 | 42.00 | 4.351 | 25.533 |

Under 30 K the mesh is too coarse for the few modes that count.

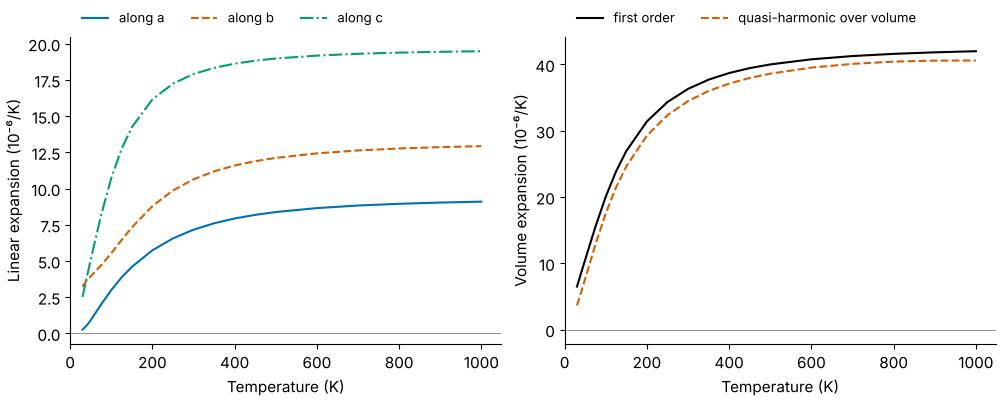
The coefficients of thermal expansion of S2, along the conventional cell's axes to first order (left) and of its volume (right). The quasi-harmonic curve ends where its least free energy leaves the volumes in the fit, or at 1,000 K.

#### The quasi-harmonic approximation over volume

At each of these volumes the cell's shape and the atoms were relaxed in the static potential, and the phonons were calculated again. Energies are in meV per atom, the static one being measured from the static minimum.

| Change (%) | Volume (Å³/atom) | Static energy | Static pressure (GPa) | Lowest mode (THz) | Mean (THz) | Phonons' free energy at 0 K | 300 K | 600 K | 900 K | In the fit |
| --- | --- | --- | --- | --- | --- | --- | --- | --- | --- | --- |
| −3.5 | 12.980 | 4.37 | 3.123 | 0.31 | 9.375 | 58.16 | 24.73 | −72.03 | −206.45 | yes |
| −2.0 | 13.181 | 1.36 | 1.677 | 0.30 | 9.235 | 57.29 | 23.30 | −74.50 | −210.04 | yes |
| −1.0 | 13.316 | 0.33 | 0.796 | 0.30 | 9.145 | 56.73 | 22.34 | −76.18 | −212.49 | yes |
| 0.0 | 13.450 | 0.00 | 0.000 | 0.29 | 9.061 | 56.21 | 21.37 | −77.89 | −214.99 | yes |
| 1.0 | 13.585 | 0.29 | −0.677 | 0.29 | 8.985 | 55.74 | 20.49 | −79.45 | −217.26 | yes |
| 2.0 | 13.719 | 1.11 | −1.269 | 0.28 | 8.916 | 55.31 | 19.75 | −80.76 | −219.17 | yes |
| 3.5 | 13.921 | 3.27 | −2.131 | 0.27 | 8.812 | 54.66 | 18.55 | −82.90 | −222.31 | yes |
| 5.0 | 14.123 | 6.05 | −2.612 | 0.21 | 8.740 | 54.22 | 17.69 | −84.43 | −224.55 | yes |
| 7.0 | 14.392 | 6.61 | −0.909 | 0.29 | 8.834 | 54.80 | 18.02 | −84.24 | −224.41 | no |
| 9.5 | 14.728 | 9.71 | −2.047 | 0.30 | 8.702 | 53.98 | 16.78 | −86.36 | −227.49 | no |

Modes that are imaginary or under 0.1 THz are left out of the sums, and take their entropy with them. So the fit uses the longest run of volumes round the static one in which a real lowest mode keeps a third of its frequency, the share that is left out changes by under 0.05%, the cell relaxed, and the results lie on smooth curves.

The static energy is fitted by a third-order Birch–Murnaghan curve, which gives the calculated pressures within 0.15 GPa, and the phonons' free energy by a parabola, which misses it at 300 K by at most 0.079 meV per atom. Their sum F is least at the equilibrium volume. There B = V·∂²F/∂V², α = (∂s/∂V)/B with s the entropy, and Cp = Cv + T·V·B·α².

| T (K) | Volume (Å³/atom) | B (GPa) | α volume (10⁻⁶/K) | The same to first order | Cp (J/(K mol of atoms)) |
| --- | --- | --- | --- | --- | --- |
| 0 | 13.5567 | 69.8 | 0.0 | 0.0 | 0.000 |
| 50 | 13.5587 | 69.7 | 7.7 | 10.6 | 3.946 |
| 75 | 13.5624 | 69.5 | 12.9 | 15.5 | 6.947 |
| 100 | 13.5676 | 69.3 | 17.5 | 20.1 | 9.741 |
| 125 | 13.5741 | 68.9 | 21.5 | 23.9 | 12.168 |
| 150 | 13.5818 | 68.6 | 24.6 | 26.9 | 14.199 |
| 200 | 13.6004 | 67.7 | 29.3 | 31.4 | 17.239 |
| 250 | 13.6213 | 66.9 | 32.3 | 34.3 | 19.294 |
| 300 | 13.6442 | 66.0 | 34.5 | 36.3 | 20.715 |
| 350 | 13.6684 | 65.0 | 36.0 | 37.7 | 21.728 |
| 400 | 13.6933 | 64.1 | 37.1 | 38.7 | 22.471 |
| 450 | 13.7190 | 63.2 | 38.0 | 39.4 | 23.031 |
| 500 | 13.7453 | 62.4 | 38.6 | 40.0 | 23.464 |
| 600 | 13.7994 | 60.6 | 39.5 | 40.8 | 24.085 |
| 700 | 13.8542 | 59.0 | 40.1 | 41.3 | 24.504 |
| 800 | 13.9103 | 57.4 | 40.4 | 41.6 | 24.805 |
| 900 | 13.9666 | 55.9 | 40.6 | 41.8 | 25.031 |
| 1000 | 14.0234 | 54.5 | 40.6 | 42.0 | 25.207 |

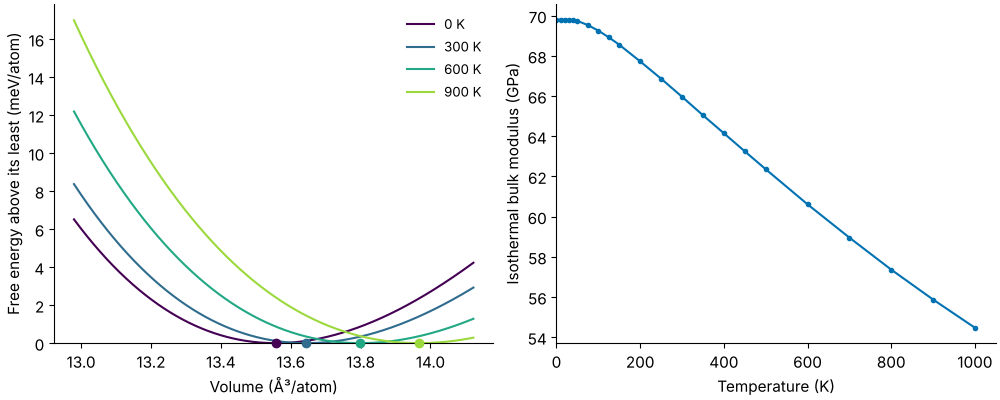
The fitted quasi-harmonic free energy of S2 against volume, each curve measured from its own lowest value, with a dot on each minimum that lies inside the range (left). The bulk modulus is the curvature at the minimum (right).

#### Error bars

The first-order calculation was repeated with a supercell of 1320 atoms, a mesh of 8×6×4 and strains of ±1.0%. Its lowest mode is 0.36 THz. At 300 K the two runs give the following.

| Run | α along a (10⁻⁶/K) | along b | along c | α volume | γ = αBV/Cv | Static B (GPa) | Cp (J/(K mol of atoms)) | Entropy (J/(K mol of atoms)) |
| --- | --- | --- | --- | --- | --- | --- | --- | --- |
| Main | 7.16 | 10.64 | 17.91 | 36.31 | 1.06 | 73.94 | 20.70 | 23.50 |
| Repeated | 7.16 | 10.05 | 18.00 | 35.84 | 1.05 | 73.86 | 20.69 | 23.51 |

The fit over volume was repeated without an outer volume.

| Fit | B (GPa) | α volume (10⁻⁶/K) |
| --- | --- | --- |
| All volumes | 65.96 | 34.47 |
| Without the smallest | 67.90 | 33.91 |
| Without the largest | 67.44 | 34.86 |

| Value | Source | Arithmetic | Change |
| --- | --- | --- | --- |
| Volume expansion, first order (10⁻⁶/K) | supercell, mesh and strain | 35.84 − 36.31 | −0.47 |
| Volume expansion, first order (10⁻⁶/K) | the two theories | 34.47 − 36.31 | −1.84 |
| Volume expansion, quasi-harmonic over volume (10⁻⁶/K) | the two theories | 36.31 − 34.47 | 1.84 |
| Volume expansion, quasi-harmonic over volume (10⁻⁶/K) | the fit's range | 33.91 − 34.47 | −0.56 |
| Grüneisen parameter, αBV/Cv | supercell, mesh and strain | 1.05 − 1.06 | −0.01 |
| Grüneisen parameter, αBV/Cv | the two theories | −1.84 × 0.0293, which is BV/Cv in 10⁶ K | −0.05 |
| Cp (J/(K mol of atoms)) | supercell, mesh and strain | 20.69 − 20.70 | −0.01 |
| Cp (J/(K mol of atoms)) | the expansion's bar | 2 × 1.90/36.31 × 0.26, which is Cp − Cv | 0.03 |
| Vibrational entropy (J/(K mol of atoms)) | supercell, mesh and strain | 23.51 − 23.50 | 0.01 |
| Static bulk modulus (GPa) | supercell, mesh and strain | 73.86 − 73.94 | −0.08 |
| Bulk modulus, quasi-harmonic over volume (GPa) | the fit's range | 67.90 − 65.96 | 1.94 |

A value's bar is the root of the sum of the squares of its changes, and at least one in the last place that is printed.

### The polymorph's values

| At 300 K | Value | Error bar | The bar covers |
| --- | --- | --- | --- |
| Volume expansion, first order (10⁻⁶/K) | 36.3 | ±1.9 | supercell, mesh and strain; the two theories |
| Volume expansion, quasi-harmonic over volume (10⁻⁶/K) | 34.5 | ±1.9 | the two theories; the fit's range |
| Grüneisen parameter, αBV/Cv | 1.06 | ±0.05 | supercell, mesh and strain; the two theories |
| Cp (J/(K mol of atoms)) | 20.70 | ±0.03 | supercell, mesh and strain; the expansion's bar |
| Vibrational entropy (J/(K mol of atoms)) | 23.50 | ±0.01 | supercell, mesh and strain |
| Static bulk modulus (GPa) | 73.9 | ±0.1 | supercell, mesh and strain |
| Bulk modulus, quasi-harmonic over volume (GPa) | 66.0 | ±1.9 | the fit's range |
| Cp (J/(g K)) | 0.401 | ±0.001 | supercell, mesh and strain; the expansion's bar |
| Debye temperature of the hot limit, from the mean square frequency (K) | 658 | not calculated | nothing |

The linear expansion of S2 at 300 K, to first order and in 10⁻⁶/K, is:

| Run | Along a | Along b | Along c | Least principal value | Middle | Greatest |
| --- | --- | --- | --- | --- | --- | --- |
| Main | 7.2 | 10.6 | 17.9 | 1.2 | 13.2 | 21.9 |
| Repeated with other settings | 7.2 | 10.1 | 18.0 | 1.3 | 12.7 | 21.8 |

No bar covers anharmonicity beyond the quasi-harmonic level or the functional's error. No separate long-range electric term is added to the phonons, so the splitting of longitudinal from transverse optical modes is missing at Γ and rough near it. Values above room temperature assume that the phase survives.

The route over volume fits a parabola to the phonons' free energy and entropy. On the same volumes, other polynomials give:

| T (K) | Fit | Volume expansion (10⁻⁶/K) | Bulk modulus (GPa) |
| --- | --- | --- | --- |
| 900 | Parabola, as above | 40.6 | 55.9 |
| 900 | Cubic | 30.2 | 72.3 |
| 900 | Quartic | 31.0 | 70.4 |

So these quasi-harmonic values hang on the fit's order, which no bar covers. The higher orders also follow the noise more, so they don't replace the parabola's.

Further known sources of error: the form of the fit or interpolation.

## Powder patterns and thermal motion of polymorph S2

DFT here is VASP in r²SCAN+rVV10.

The phonons here are calculated in the learned interatomic potential that was used for the structure search.

A powder pattern is how a laboratory would recognise the phase. The lines' places follow from the cell by Bragg's law, λ = 2d sin θ, and their strengths from the structure factor F = Σ f·exp(−2π² g·U·g)·exp(2πi g·r), summed over the atoms. Here g is the reciprocal vector of length 1/d, r an atom's place, U its tensor of mean square displacements, and f its scattering strength. For X-rays f starts at the atomic number and falls with sin θ/λ, and for neutrons it's a fixed length, which doesn't grow with the atomic number. Both come from standard tables for neutral, natural atoms. The wavelength is set to λ = 1.5406 Å (copper Kα₁) throughout.

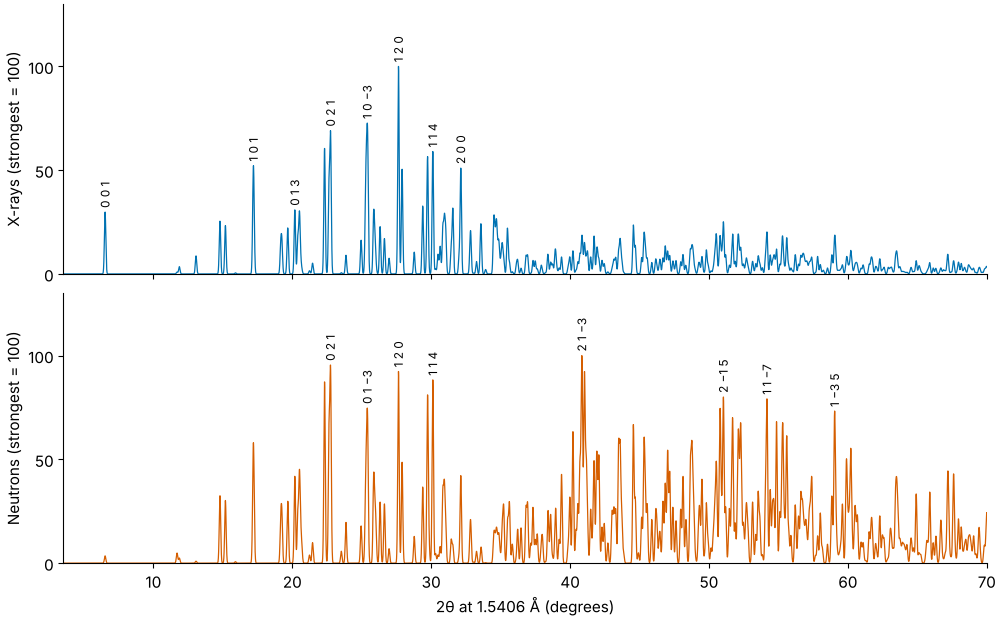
The calculated powder pattern of S2, for X-rays (top) and neutrons (bottom). Lines are given a full width of 0.12°, and some strong peaks are labelled, in the conventional cell of S2, by the reflection that adds the most at their top.

### Polymorph S2

DFT's static cell, in P1, has a = 5.560, b = 7.791 and c = 13.910 Å, with α = 75.2°, β = 89.1° and γ = 86.3°. The thermal strain comes from the learned potential's phonons in twelve strained cells. To first order it is the elastic compliance times Σ E·γ/V, where E is a mode's energy with its zero-point part, γ its Grüneisen tensor and V the volume. At 300 K that gives 0.37%, 0.49% and 0.65% along a, b and c. The cell then has a = 5.580, b = 7.830 and c = 14.000 Å, with α = 75.3°, β = 88.8° and γ = 86.1°, which is 1.5% larger in volume. The fractional coordinates are left as DFT's.

#### Thermal motion

An atom of mass m has U = Σ E·e·e*/(m·ω²), averaged over the mesh's wave vectors and summed over the branches, where E is a mode's energy with its zero-point part and e the atom's part of its eigenvector. These come from the learned potential's harmonic phonons, on a mesh of 10×8×4. A finite mesh misses a little of the longest waves' motion. At 300 K the distinct sites have the following, in Å², with B = 8π²U for the mean.

| Element and Wyckoff letter | x | y | z | Least U | Middle | Greatest | Mean U | B |
| --- | --- | --- | --- | --- | --- | --- | --- | --- |
| N a | 0.9979 | 0.5635 | 0.8841 | 0.0051 | 0.0061 | 0.0077 | 0.0063 | 0.50 |
| N a | 0.4853 | 0.4554 | 0.1255 | 0.0049 | 0.0060 | 0.0086 | 0.0065 | 0.51 |
| N a | 0.3141 | 0.1856 | 0.0134 | 0.0042 | 0.0067 | 0.0086 | 0.0065 | 0.51 |
| N a | 0.8117 | 0.1920 | 0.0017 | 0.0043 | 0.0069 | 0.0090 | 0.0067 | 0.53 |
| N a | 0.0166 | 0.7360 | 0.0583 | 0.0048 | 0.0064 | 0.0077 | 0.0063 | 0.50 |
| N a | 0.5189 | 0.7840 | 0.9461 | 0.0048 | 0.0069 | 0.0083 | 0.0067 | 0.53 |
| F a | 0.4824 | 0.0355 | 0.3953 | 0.0082 | 0.0125 | 0.0175 | 0.0127 | 1.00 |
| F a | 0.1390 | 0.7358 | 0.4434 | 0.0101 | 0.0141 | 0.0261 | 0.0168 | 1.33 |
| F a | 0.7237 | 0.2245 | 0.5472 | 0.0126 | 0.0169 | 0.0198 | 0.0165 | 1.30 |
| F a | 0.2964 | 0.3665 | 0.4720 | 0.0085 | 0.0123 | 0.0229 | 0.0146 | 1.15 |
| F a | 0.6025 | 0.7667 | 0.6971 | 0.0077 | 0.0107 | 0.0117 | 0.0100 | 0.79 |
| F a | 0.1515 | 0.6930 | 0.6711 | 0.0072 | 0.0087 | 0.0189 | 0.0116 | 0.92 |
| F a | 0.7902 | 0.8821 | 0.5261 | 0.0080 | 0.0119 | 0.0195 | 0.0131 | 1.04 |
| F a | 0.0443 | 0.4110 | 0.6154 | 0.0078 | 0.0124 | 0.0178 | 0.0127 | 1.00 |
| F a | 0.1211 | 0.2830 | 0.8192 | 0.0070 | 0.0133 | 0.0189 | 0.0131 | 1.03 |
| F a | 0.6263 | 0.1219 | 0.2058 | 0.0075 | 0.0126 | 0.0179 | 0.0127 | 1.00 |
| F a | 0.0081 | 0.1883 | 0.3908 | 0.0072 | 0.0108 | 0.0174 | 0.0118 | 0.93 |
| F a | 0.6401 | 0.4135 | 0.3324 | 0.0074 | 0.0092 | 0.0187 | 0.0118 | 0.93 |
| F a | 0.8499 | 0.8179 | 0.2426 | 0.0067 | 0.0101 | 0.0146 | 0.0105 | 0.83 |
| F a | 0.3621 | 0.0327 | 0.7643 | 0.0071 | 0.0101 | 0.0159 | 0.0111 | 0.87 |
| F a | 0.2713 | 0.0313 | 0.5807 | 0.0076 | 0.0157 | 0.0187 | 0.0140 | 1.10 |
| F a | 0.0955 | 0.5186 | 0.3038 | 0.0074 | 0.0095 | 0.0138 | 0.0102 | 0.81 |
| F a | 0.5634 | 0.5199 | 0.6035 | 0.0068 | 0.0117 | 0.0230 | 0.0138 | 1.09 |
| F a | 0.6667 | 0.6856 | 0.4209 | 0.0085 | 0.0122 | 0.0165 | 0.0124 | 0.98 |
| F a | 0.1709 | 0.0259 | 0.2596 | 0.0072 | 0.0087 | 0.0129 | 0.0096 | 0.76 |
| F a | 0.6840 | 0.2495 | 0.7476 | 0.0072 | 0.0089 | 0.0158 | 0.0106 | 0.84 |
| F a | 0.4372 | 0.7917 | 0.1459 | 0.0063 | 0.0096 | 0.0166 | 0.0108 | 0.86 |
| F a | 0.9409 | 0.9198 | 0.8560 | 0.0062 | 0.0145 | 0.0171 | 0.0126 | 1.00 |
| F a | 0.5072 | 0.4830 | 0.8275 | 0.0071 | 0.0123 | 0.0201 | 0.0132 | 1.04 |
| F a | 0.0019 | 0.3345 | 0.1816 | 0.0074 | 0.0110 | 0.0177 | 0.0120 | 0.95 |
| Al a | 0.8477 | 0.7234 | 0.9464 | 0.0045 | 0.0054 | 0.0065 | 0.0054 | 0.43 |
| Al a | 0.3426 | 0.6704 | 0.0569 | 0.0044 | 0.0059 | 0.0065 | 0.0056 | 0.44 |
| Al a | 0.0631 | 0.3246 | 0.9439 | 0.0048 | 0.0051 | 0.0082 | 0.0060 | 0.47 |
| Al a | 0.5617 | 0.2660 | 0.0724 | 0.0046 | 0.0050 | 0.0080 | 0.0059 | 0.46 |
| Dy a | 0.0620 | 0.9965 | 0.1074 | 0.0048 | 0.0059 | 0.0083 | 0.0063 | 0.50 |
| Dy a | 0.5563 | 0.0946 | 0.9029 | 0.0051 | 0.0060 | 0.0107 | 0.0073 | 0.57 |
| Dy a | 0.8590 | 0.9467 | 0.3650 | 0.0057 | 0.0062 | 0.0120 | 0.0080 | 0.63 |
| Dy a | 0.4220 | 0.8000 | 0.5406 | 0.0055 | 0.0072 | 0.0095 | 0.0074 | 0.59 |
| Dy a | 0.9122 | 0.4358 | 0.4529 | 0.0056 | 0.0079 | 0.0182 | 0.0106 | 0.84 |
| Dy a | 0.4016 | 0.2495 | 0.6309 | 0.0053 | 0.0063 | 0.0146 | 0.0087 | 0.69 |
| Dy a | 0.3051 | 0.7428 | 0.8177 | 0.0043 | 0.0053 | 0.0084 | 0.0060 | 0.47 |
| Dy a | 0.7927 | 0.5822 | 0.1835 | 0.0042 | 0.0052 | 0.0078 | 0.0057 | 0.45 |
| Dy a | 0.8477 | 0.5147 | 0.7404 | 0.0047 | 0.0056 | 0.0080 | 0.0061 | 0.48 |
| Dy a | 0.3287 | 0.2859 | 0.2762 | 0.0050 | 0.0056 | 0.0097 | 0.0068 | 0.53 |

| T (K) | Mean U of N | Mean U of F | Mean U of Al | Mean U of Dy |
| --- | --- | --- | --- | --- |
| 0 | 0.0028 | 0.0039 | 0.0020 | 0.0011 |
| 100 | 0.0036 | 0.0056 | 0.0028 | 0.0026 |
| 200 | 0.0049 | 0.0088 | 0.0041 | 0.0049 |
| 300 | 0.0065 | 0.0124 | 0.0057 | 0.0073 |
| 400 | 0.0082 | 0.0162 | 0.0074 | 0.0097 |
| 600 | 0.0117 | 0.0238 | 0.0108 | 0.0144 |
| 900 | 0.0172 | 0.0354 | 0.0159 | 0.0216 |

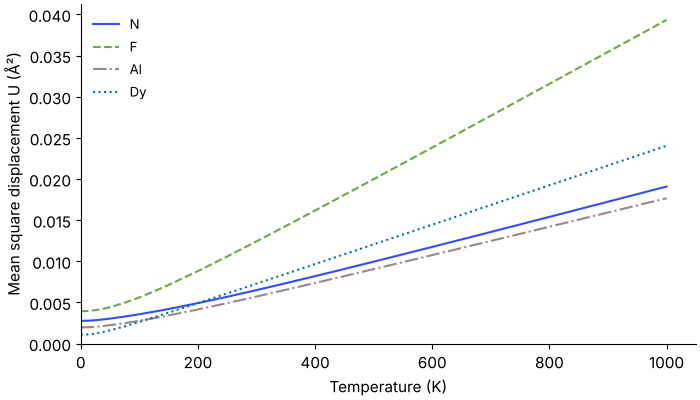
The harmonic mean square displacement along one direction in S2, averaged over directions and over each element's atoms. What remains at 0 K is zero-point motion.

#### The strongest X-ray line, worked through

For 1 2 0, d = 3.2243 Å, so 2θ = 27.64° and sin θ/λ = 0.1551 per Å. Each element's sum is over its atoms in the calculated cell of 44, and holds their phases and thermal factors.

| Element | f (electrons) | Sum, real part | Imaginary part |
| --- | --- | --- | --- |
| N | 5.30 | −0.286 | 1.904 |
| F | 7.48 | −3.453 | 0.877 |
| Al | 9.95 | −0.084 | −0.366 |
| Dy | 58.06 | 5.619 | −5.523 |

Adding f times each sum gives |F| = 428.4 electrons. The line's strength is |F|² times the number of equivalent reflections, 2, times the Lorentz and polarisation factor (1 + cos²2θ)/(sin²θ·cos θ) = 32.2. Neutrons have the same form without the factor 1 + cos²2θ.

#### Lines

From 2θ = 3.1° to 70°, 467 distinct reflections reach 1% of the strongest for X-rays or for neutrons. These are the 150 strongest. Reflections that overlap are listed apart.

| h k l | d (Å) | 2θ (°) | Equivalents | X-ray F (electrons) | X-ray strength (strongest = 100) | Neutron F (fm) | Neutron strength (strongest = 100) |
| --- | --- | --- | --- | --- | --- | --- | --- |
| 0 0 1 | 13.5394 | 6.52 | 2 | 53.5 | 29.8 | 4.8 | 3.8 |
| 0 1 −1 | 5.9841 | 14.79 | 2 | 113.0 | 25.4 | 33.0 | 35.2 |
| 0 1 2 | 5.8303 | 15.18 | 2 | 111.1 | 23.3 | 32.6 | 32.7 |
| 1 0 1 | 5.1561 | 17.18 | 2 | 151.3 | 33.6 | 42.0 | 42.5 |
| 1 0 −1 | 5.1419 | 17.23 | 2 | 129.6 | 24.5 | 33.6 | 27.1 |
| 1 1 0 | 4.6267 | 19.17 | 2 | 103.9 | 12.6 | 31.9 | 19.9 |
| 1 1 1 | 4.6074 | 19.25 | 2 | 110.0 | 14.0 | 34.3 | 22.7 |
| 0 1 −2 | 4.5061 | 19.69 | 2 | 104.6 | 12.1 | 34.6 | 22.1 |
| 0 1 3 | 4.3965 | 20.18 | 2 | 171.2 | 30.9 | 50.7 | 45.3 |
| 1 −1 0 | 4.3504 | 20.40 | 2 | 127.9 | 16.8 | 38.4 | 25.4 |
| −1 1 1 | 4.3258 | 20.51 | 2 | 165.4 | 27.9 | 50.7 | 43.9 |
| 1 −1 1 | 3.9795 | 22.32 | 2 | 266.2 | 60.5 | 80.8 | 94.6 |
| −1 1 2 | 3.9238 | 22.64 | 2 | 223.5 | 41.4 | 68.3 | 65.7 |
| 0 2 1 | 3.9046 | 22.76 | 2 | 281.2 | 64.9 | 83.2 | 96.7 |
| 0 2 2 | 3.7257 | 23.86 | 2 | 110.0 | 9.0 | 40.9 | 21.3 |
| 1 1 −2 | 3.5656 | 24.95 | 2 | 155.0 | 16.3 | 40.8 | 19.4 |
| 1 1 3 | 3.5218 | 25.27 | 2 | 192.0 | 24.3 | 47.1 | 25.3 |
| 1 0 3 | 3.5126 | 25.34 | 2 | 239.2 | 37.5 | 55.9 | 35.5 |
| 0 1 −3 | 3.5032 | 25.40 | 2 | 197.5 | 25.4 | 57.5 | 37.3 |
| 1 0 −3 | 3.4992 | 25.43 | 2 | 239.7 | 37.3 | 54.8 | 33.8 |
| 1 −1 2 | 3.4428 | 25.86 | 2 | 210.9 | 27.9 | 62.5 | 42.7 |
| 0 1 4 | 3.4307 | 25.95 | 2 | 151.1 | 14.2 | 43.9 | 20.8 |
| −1 1 3 | 3.3831 | 26.32 | 2 | 180.6 | 19.7 | 50.6 | 27.0 |
| 0 2 3 | 3.3445 | 26.63 | 2 | 170.0 | 17.0 | 54.8 | 30.9 |
| 1 2 0 | 3.2243 | 27.64 | 2 | 428.4 | 100.0 | 102.0 | 100.0 |
| 1 2 2 | 3.1948 | 27.90 | 2 | 307.3 | 50.4 | 74.7 | 52.6 |
| 1 −2 0 | 3.0367 | 29.39 | 2 | 261.6 | 32.7 | 68.1 | 39.7 |
| 1 1 −3 | 3.0016 | 29.74 | 2 | 337.9 | 53.2 | 98.7 | 81.5 |
| 1 1 4 | 2.9650 | 30.12 | 2 | 360.5 | 59.0 | 108.2 | 95.6 |
| 1 0 4 | 2.8973 | 30.84 | 2 | 223.1 | 21.5 | 67.5 | 35.6 |
| 1 0 −4 | 2.8872 | 30.95 | 2 | 237.4 | 24.1 | 69.7 | 37.7 |
| −1 1 4 | 2.8783 | 31.05 | 2 | 212.1 | 19.1 | 45.8 | 16.2 |
| 0 1 −4 | 2.8327 | 31.56 | 2 | 274.3 | 30.9 | 34.6 | 8.9 |
| 2 0 0 | 2.7837 | 32.13 | 2 | 258.1 | 26.3 | 73.0 | 38.5 |
| 0 1 5 | 2.7831 | 32.14 | 2 | 248.6 | 24.4 | 31.0 | 7.0 |
| 0 3 1 | 2.5976 | 34.50 | 2 | 259.0 | 22.7 | 44.5 | 12.6 |
| −2 1 1 | 2.5533 | 35.12 | 2 | 195.6 | 12.4 | 53.7 | 17.7 |
| 1 1 −4 | 2.5462 | 35.22 | 2 | 141.9 | 6.5 | 67.4 | 27.7 |
| −1 2 4 | 2.5280 | 35.48 | 2 | 240.7 | 18.4 | 43.8 | 11.6 |
| 1 1 5 | 2.5175 | 35.63 | 2 | 129.0 | 5.2 | 66.3 | 26.2 |
| 1 0 5 | 2.4389 | 36.82 | 2 | 168.4 | 8.3 | 70.0 | 27.6 |
| 1 0 −5 | 2.4314 | 36.94 | 2 | 171.4 | 8.6 | 72.8 | 29.7 |
| 1 2 5 | 2.3410 | 38.42 | 2 | 96.0 | 2.5 | 60.1 | 18.8 |
| −2 1 3 | 2.3092 | 38.97 | 2 | 164.0 | 7.0 | 66.9 | 22.7 |
| −1 3 2 | 2.2861 | 39.38 | 2 | 179.7 | 8.2 | 96.4 | 46.3 |
| 0 2 −4 | 2.2531 | 39.98 | 2 | 173.4 | 7.3 | 82.4 | 32.9 |
| 1 −3 0 | 2.2413 | 40.20 | 2 | 214.9 | 11.2 | 119.6 | 68.6 |
| 2 2 −1 | 2.2226 | 40.56 | 2 | 155.4 | 5.7 | 79.5 | 29.9 |
| −1 3 3 | 2.2148 | 40.70 | 2 | 199.5 | 9.3 | 102.3 | 49.1 |
| 2 1 −3 | 2.2084 | 40.83 | 2 | 212.9 | 10.6 | 127.9 | 76.4 |
| 2 2 3 | 2.2055 | 40.88 | 2 | 218.2 | 11.1 | 100.7 | 47.2 |
| 0 2 6 | 2.1982 | 41.03 | 2 | 170.1 | 6.7 | 83.7 | 32.4 |
| 2 1 4 | 2.1976 | 41.04 | 2 | 185.5 | 7.9 | 114.3 | 60.5 |
| 1 3 4 | 2.1923 | 41.14 | 2 | 132.7 | 4.0 | 74.2 | 25.4 |
| 1 1 −5 | 2.1905 | 41.18 | 2 | 113.1 | 2.9 | 77.2 | 27.4 |
| 0 3 −2 | 2.1864 | 41.26 | 2 | 206.5 | 9.7 | 62.2 | 17.7 |
| 2 −2 0 | 2.1752 | 41.48 | 2 | 190.4 | 8.2 | 78.4 | 27.9 |
| −2 2 2 | 2.1629 | 41.73 | 2 | 282.9 | 17.8 | 103.7 | 48.3 |
| 2 0 4 | 2.1541 | 41.90 | 2 | 155.9 | 5.4 | 96.4 | 41.4 |
| 2 −1 3 | 2.1515 | 41.96 | 2 | 204.3 | 9.2 | 73.7 | 24.2 |
| 2 0 −4 | 2.1459 | 42.07 | 2 | 176.4 | 6.8 | 110.7 | 54.2 |
| −2 1 4 | 2.1273 | 42.46 | 2 | 149.2 | 4.8 | 68.6 | 20.5 |
| 2 −2 1 | 2.1011 | 43.01 | 2 | 93.5 | 1.8 | 73.7 | 23.1 |
| 1 0 6 | 2.0942 | 43.16 | 2 | 168.5 | 5.8 | 75.0 | 23.8 |
| 1 0 −6 | 2.0885 | 43.29 | 2 | 187.1 | 7.2 | 75.6 | 24.1 |
| −2 2 3 | 2.0792 | 43.49 | 2 | 227.4 | 10.5 | 118.6 | 58.7 |
| 1 3 −2 | 2.0740 | 43.60 | 2 | 269.6 | 14.6 | 108.0 | 48.5 |
| 2 2 4 | 2.0688 | 43.72 | 2 | 178.1 | 6.4 | 75.8 | 23.8 |
| 1 3 5 | 2.0320 | 44.55 | 2 | 348.4 | 23.3 | 133.7 | 71.6 |
| 0 1 −6 | 2.0259 | 44.69 | 2 | 263.7 | 13.2 | 90.4 | 32.5 |
| 2 1 −4 | 2.0065 | 45.15 | 2 | 204.8 | 7.8 | 77.9 | 23.7 |
| 0 1 7 | 1.9996 | 45.32 | 2 | 296.7 | 16.3 | 111.8 | 48.6 |
| 2 −2 2 | 1.9897 | 45.55 | 2 | 199.3 | 7.2 | 87.7 | 29.6 |
| 0 2 −5 | 1.9764 | 45.88 | 2 | 175.5 | 5.5 | 77.4 | 22.8 |
| 2 −1 4 | 1.9651 | 46.16 | 2 | 177.3 | 5.6 | 78.5 | 23.2 |
| 2 0 5 | 1.9448 | 46.67 | 2 | 158.6 | 4.3 | 71.4 | 18.8 |
| 2 2 −3 | 1.9377 | 46.85 | 2 | 235.1 | 9.5 | 86.8 | 27.7 |
| 0 2 7 | 1.9319 | 47.00 | 2 | 158.5 | 4.3 | 71.3 | 18.6 |
| 2 3 0 | 1.9306 | 47.03 | 2 | 204.8 | 7.1 | 107.4 | 42.1 |
| 0 4 3 | 1.9252 | 47.17 | 2 | 227.7 | 8.7 | 113.7 | 46.9 |
| 2 3 3 | 1.9169 | 47.39 | 2 | 163.9 | 4.5 | 81.6 | 24.0 |
| 1 3 −3 | 1.9079 | 47.62 | 2 | 196.5 | 6.4 | 78.5 | 22.0 |
| 1 −1 6 | 1.8954 | 47.96 | 2 | 166.6 | 4.5 | 82.3 | 23.9 |
| 0 4 0 | 1.8891 | 48.13 | 2 | 240.7 | 9.3 | 113.4 | 45.1 |
| 1 4 1 | 1.8707 | 48.63 | 2 | 204.0 | 6.5 | 72.1 | 17.9 |
| −1 1 7 | 1.8694 | 48.67 | 2 | 184.2 | 5.3 | 99.9 | 34.3 |
| 1 3 6 | 1.8659 | 48.76 | 2 | 262.2 | 10.7 | 121.7 | 50.8 |
| 0 4 4 | 1.8629 | 48.85 | 2 | 232.9 | 8.4 | 88.7 | 26.9 |
| 1 2 7 | 1.8463 | 49.32 | 2 | 152.4 | 3.5 | 80.5 | 21.8 |
| 2 3 4 | 1.8404 | 49.49 | 2 | 220.0 | 7.3 | 108.9 | 39.7 |
| −1 3 6 | 1.8053 | 50.52 | 2 | 298.3 | 12.8 | 91.7 | 27.2 |
| −1 4 2 | 1.8046 | 50.54 | 2 | 175.4 | 4.4 | 78.0 | 19.7 |
| 3 1 −1 | 1.7977 | 50.74 | 2 | 193.8 | 5.4 | 89.9 | 25.9 |
| −2 3 3 | 1.7956 | 50.81 | 2 | 256.2 | 9.3 | 101.6 | 33.1 |
| −1 4 1 | 1.7948 | 50.83 | 2 | 157.8 | 3.5 | 81.2 | 21.1 |
| 3 0 2 | 1.7915 | 50.93 | 2 | 241.7 | 8.3 | 83.4 | 22.2 |
| 3 0 −2 | 1.7880 | 51.04 | 2 | 222.9 | 7.0 | 81.3 | 21.0 |
| 2 −1 5 | 1.7880 | 51.04 | 2 | 349.1 | 17.2 | 141.0 | 63.2 |
| 2 2 −4 | 1.7828 | 51.20 | 2 | 199.8 | 5.6 | 83.0 | 21.8 |
| −3 1 1 | 1.7737 | 51.48 | 2 | 145.9 | 2.9 | 77.9 | 19.0 |
| 0 1 −7 | 1.7691 | 51.62 | 2 | 189.0 | 4.9 | 96.8 | 29.3 |
| 2 3 −2 | 1.7670 | 51.69 | 2 | 171.8 | 4.0 | 85.9 | 23.0 |
| −2 1 6 | 1.7662 | 51.72 | 2 | 318.8 | 13.9 | 117.5 | 42.9 |
| 2 2 6 | 1.7609 | 51.88 | 2 | 210.2 | 6.0 | 81.6 | 20.6 |
| 1 −4 0 | 1.7549 | 52.07 | 2 | 256.8 | 8.9 | 96.4 | 28.6 |
| 2 −3 1 | 1.7537 | 52.11 | 2 | 205.6 | 5.7 | 79.2 | 19.2 |
| 1 4 −1 | 1.7525 | 52.15 | 2 | 241.9 | 7.9 | 105.2 | 34.0 |
| 0 1 8 | 1.7488 | 52.27 | 2 | 197.6 | 5.2 | 107.5 | 35.3 |
| 3 −1 1 | 1.7483 | 52.28 | 2 | 194.2 | 5.0 | 85.9 | 22.5 |
| 1 3 −4 | 1.7464 | 52.35 | 2 | 155.4 | 3.2 | 82.3 | 20.7 |
| 3 1 3 | 1.7356 | 52.70 | 2 | 221.4 | 6.4 | 91.6 | 25.3 |
| 1 4 5 | 1.7228 | 53.12 | 2 | 170.0 | 3.7 | 81.8 | 19.9 |
| 0 4 −2 | 1.7107 | 53.52 | 2 | 146.4 | 2.7 | 80.0 | 18.8 |
| 3 2 0 | 1.7098 | 53.55 | 2 | 218.5 | 6.0 | 80.0 | 18.8 |
| 3 −1 2 | 1.6947 | 54.07 | 2 | 256.5 | 8.1 | 111.1 | 35.7 |
| 1 1 −7 | 1.6916 | 54.18 | 2 | 312.1 | 12.0 | 128.9 | 47.9 |
| −2 2 6 | 1.6915 | 54.18 | 2 | 235.1 | 6.8 | 103.6 | 30.9 |
| −3 1 3 | 1.6850 | 54.41 | 2 | 271.7 | 9.0 | 115.2 | 38.0 |
| 1 −1 7 | 1.6805 | 54.57 | 2 | 210.8 | 5.4 | 97.9 | 27.3 |
| 1 1 8 | 1.6775 | 54.67 | 2 | 233.7 | 6.6 | 98.7 | 27.7 |
| 0 4 6 | 1.6722 | 54.86 | 2 | 217.2 | 5.6 | 116.4 | 38.3 |
| 3 2 −1 | 1.6719 | 54.87 | 2 | 226.6 | 6.1 | 112.4 | 35.7 |
| 3 2 3 | 1.6656 | 55.09 | 2 | 194.1 | 4.5 | 95.3 | 25.5 |
| 1 4 −2 | 1.6623 | 55.21 | 2 | 164.6 | 3.2 | 81.1 | 18.4 |
| 2 3 −3 | 1.6606 | 55.27 | 2 | 264.5 | 8.2 | 79.7 | 17.8 |
| −1 3 7 | 1.6598 | 55.30 | 2 | 189.5 | 4.2 | 84.1 | 19.8 |
| −1 1 8 | 1.6595 | 55.32 | 2 | 171.1 | 3.4 | 83.5 | 19.5 |
| 3 1 4 | 1.6554 | 55.46 | 2 | 143.8 | 2.4 | 79.2 | 17.4 |
| 2 4 2 | 1.6518 | 55.59 | 2 | 383.4 | 17.1 | 153.3 | 65.0 |
| 2 2 −5 | 1.6355 | 56.20 | 2 | 206.9 | 4.8 | 89.8 | 21.9 |
| 1 4 6 | 1.6287 | 56.45 | 2 | 179.3 | 3.6 | 83.6 | 18.9 |
| 3 −1 3 | 1.6220 | 56.71 | 2 | 163.8 | 3.0 | 81.0 | 17.6 |
| 2 2 7 | 1.6152 | 56.97 | 2 | 187.7 | 3.9 | 81.7 | 17.8 |
| −2 1 7 | 1.6080 | 57.25 | 2 | 186.6 | 3.8 | 82.1 | 17.8 |
| 0 3 8 | 1.6059 | 57.33 | 2 | 176.6 | 3.4 | 87.6 | 20.2 |
| 0 4 −3 | 1.6038 | 57.41 | 2 | 211.5 | 4.8 | 112.2 | 33.1 |
| 2 −2 5 | 1.5886 | 58.01 | 2 | 206.5 | 4.5 | 100.0 | 25.9 |
| 1 4 −3 | 1.5634 | 59.04 | 2 | 184.3 | 3.4 | 89.3 | 20.1 |
| 1 −3 5 | 1.5631 | 59.05 | 2 | 298.7 | 9.0 | 129.4 | 42.2 |
| −2 4 2 | 1.5498 | 59.61 | 2 | 204.2 | 4.1 | 108.6 | 29.3 |
| −2 4 1 | 1.5438 | 59.86 | 2 | 178.8 | 3.1 | 102.8 | 26.1 |
| 3 3 0 | 1.5422 | 59.93 | 2 | 234.7 | 5.4 | 103.4 | 26.3 |
| 3 3 3 | 1.5358 | 60.21 | 2 | 251.1 | 6.1 | 107.8 | 28.4 |
| −2 4 3 | 1.5358 | 60.21 | 2 | 208.9 | 4.2 | 102.7 | 25.8 |
| 0 3 9 | 1.4655 | 63.42 | 2 | 262.1 | 5.9 | 105.2 | 25.1 |
| 0 5 6 | 1.4352 | 64.92 | 2 | 202.8 | 3.4 | 92.0 | 18.6 |
| 0 2 −8 | 1.4163 | 65.89 | 2 | 187.3 | 2.8 | 118.1 | 29.9 |
| 0 5 −2 | 1.4013 | 66.69 | 2 | 182.9 | 2.6 | 99.6 | 20.9 |
| 4 0 1 | 1.3851 | 67.58 | 2 | 204.4 | 3.1 | 97.7 | 19.8 |
| 4 0 −1 | 1.3840 | 67.64 | 2 | 213.2 | 3.4 | 100.7 | 21.0 |

### Limits

Texture, absorption, anomalous scattering and diffuse scattering are left out. Neutrons are strongly absorbed by natural Dy, and that absorption is left out. No separate long-range electric term is added to the phonons, so the splitting of longitudinal from transverse optical modes is missing at Γ and rough near it.

## Local structure and the atoms' vibrations of polymorph S2

The phonons here are calculated in the learned interatomic potential that was used for the structure search.

Total scattering and X-ray absorption fine structure see distances between atoms, blurred by vibration. Neighbours tend to move together, so the blur is less than their separate motions would give. For two atoms joined by the unit vector d, the mean square relative displacement is σ² = d·U₁·d + d·U₂·d − 2⟨(d·u₁)(d·u₂)⟩, where U is an atom's own mean square displacement and the last term is summed over all the phonons with their phases.

### Polymorph S2

The phonons are the learned potential's, from a supercell of 2992 atoms and a mesh of 10×8×4 wave vectors. Distances are those of its static structure, with no thermal expansion.

#### Near contacts

Each row is a set of contacts that symmetry makes equal, in the first shell of its two elements. Two elements are listed if their shortest distance is within 1.25 times the larger of their nearest-neighbour distances. A shell ends at the widest gap in their distances that begins within 1.35 times the shortest. σ² is in Å². The last column is the share of the two atoms' separate motion at 300 K that their moving together removes.

| Pair | Length (Å) | In the primitive cell | σ² at 20 K | σ² at 100 K | σ² at 200 K | σ² at 300 K | σ² at 450 K | σ² at 600 K | Correlation |
| --- | --- | --- | --- | --- | --- | --- | --- | --- | --- |
| Al–N | 1.841 | 1 | 0.0025 | 0.0025 | 0.0026 | 0.0028 | 0.0033 | 0.0039 | 73% |
| Al–N | 1.842 | 1 | 0.0025 | 0.0025 | 0.0026 | 0.0029 | 0.0034 | 0.0040 | 73% |
| Al–N | 1.844 | 1 | 0.0025 | 0.0025 | 0.0026 | 0.0028 | 0.0033 | 0.0040 | 72% |
| Al–N | 1.844 | 1 | 0.0026 | 0.0026 | 0.0027 | 0.0029 | 0.0035 | 0.0041 | 73% |
| Al–N | 1.845 | 1 | 0.0026 | 0.0026 | 0.0027 | 0.0029 | 0.0034 | 0.0041 | 72% |
| Al–N | 1.847 | 1 | 0.0026 | 0.0026 | 0.0027 | 0.0030 | 0.0035 | 0.0042 | 71% |
| Al–N | 1.852 | 1 | 0.0026 | 0.0027 | 0.0028 | 0.0030 | 0.0036 | 0.0042 | 72% |
| Al–N | 1.855 | 1 | 0.0026 | 0.0026 | 0.0027 | 0.0030 | 0.0035 | 0.0042 | 72% |
| Al–N | 1.858 | 1 | 0.0027 | 0.0027 | 0.0028 | 0.0030 | 0.0035 | 0.0042 | 69% |
| Al–N | 1.863 | 1 | 0.0027 | 0.0027 | 0.0028 | 0.0031 | 0.0036 | 0.0043 | 72% |
| Al–N | 1.864 | 1 | 0.0027 | 0.0027 | 0.0028 | 0.0031 | 0.0036 | 0.0043 | 69% |
| Al–N | 1.870 | 1 | 0.0027 | 0.0028 | 0.0029 | 0.0032 | 0.0038 | 0.0045 | 74% |
| Dy–N | 2.259 | 1 | 0.0029 | 0.0030 | 0.0035 | 0.0043 | 0.0056 | 0.0071 | 71% |
| Dy–N | 2.259 | 1 | 0.0027 | 0.0029 | 0.0033 | 0.0040 | 0.0052 | 0.0066 | 65% |
| Dy–N | 2.259 | 1 | 0.0028 | 0.0029 | 0.0034 | 0.0041 | 0.0054 | 0.0068 | 66% |
| Dy–N | 2.263 | 1 | 0.0029 | 0.0030 | 0.0035 | 0.0043 | 0.0056 | 0.0071 | 70% |
| Dy–N | 2.269 | 1 | 0.0029 | 0.0030 | 0.0036 | 0.0044 | 0.0058 | 0.0074 | 63% |
| Dy–N | 2.288 | 1 | 0.0029 | 0.0030 | 0.0036 | 0.0043 | 0.0058 | 0.0073 | 58% |
| Dy–N | 2.291 | 1 | 0.0029 | 0.0031 | 0.0037 | 0.0045 | 0.0060 | 0.0076 | 64% |
| Dy–N | 2.312 | 1 | 0.0030 | 0.0032 | 0.0038 | 0.0047 | 0.0062 | 0.0079 | 56% |
| Dy–N | 2.325 | 1 | 0.0033 | 0.0036 | 0.0044 | 0.0056 | 0.0076 | 0.0098 | 56% |
| Dy–N | 2.344 | 1 | 0.0032 | 0.0034 | 0.0041 | 0.0052 | 0.0070 | 0.0089 | 60% |
| Dy–N | 2.375 | 1 | 0.0036 | 0.0040 | 0.0053 | 0.0068 | 0.0095 | 0.0123 | 55% |
| Dy–N | 2.380 | 1 | 0.0035 | 0.0038 | 0.0048 | 0.0061 | 0.0084 | 0.0108 | 60% |
| Al–F | 1.808 | 1 | 0.0029 | 0.0029 | 0.0032 | 0.0036 | 0.0046 | 0.0057 | 71% |
| Al–F | 1.835 | 1 | 0.0032 | 0.0032 | 0.0036 | 0.0042 | 0.0054 | 0.0067 | 67% |
| Al–F | 1.842 | 1 | 0.0034 | 0.0035 | 0.0040 | 0.0048 | 0.0063 | 0.0079 | 73% |
| Al–F | 1.903 | 1 | 0.0045 | 0.0049 | 0.0062 | 0.0080 | 0.0111 | 0.0143 | 60% |
| Dy–F | 2.151 | 1 | 0.0025 | 0.0025 | 0.0029 | 0.0036 | 0.0048 | 0.0061 | 78% |
| Dy–F | 2.153 | 1 | 0.0026 | 0.0026 | 0.0030 | 0.0037 | 0.0050 | 0.0063 | 90% |
| Dy–F | 2.159 | 1 | 0.0025 | 0.0026 | 0.0031 | 0.0038 | 0.0050 | 0.0064 | 87% |
| Dy–F | 2.176 | 1 | 0.0026 | 0.0027 | 0.0031 | 0.0039 | 0.0052 | 0.0067 | 74% |
| Dy–F | 2.182 | 1 | 0.0027 | 0.0028 | 0.0034 | 0.0043 | 0.0058 | 0.0074 | 79% |
| Dy–F | 2.185 | 1 | 0.0029 | 0.0030 | 0.0036 | 0.0045 | 0.0062 | 0.0080 | 78% |
| Dy–F | 2.200 | 1 | 0.0028 | 0.0030 | 0.0036 | 0.0046 | 0.0062 | 0.0080 | 73% |
| Dy–F | 2.203 | 1 | 0.0028 | 0.0029 | 0.0035 | 0.0045 | 0.0061 | 0.0078 | 70% |
| Dy–F | 2.215 | 1 | 0.0026 | 0.0028 | 0.0033 | 0.0042 | 0.0056 | 0.0072 | 70% |
| Dy–F | 2.216 | 1 | 0.0026 | 0.0028 | 0.0033 | 0.0042 | 0.0057 | 0.0073 | 71% |
| Dy–F | 2.221 | 1 | 0.0030 | 0.0031 | 0.0038 | 0.0048 | 0.0066 | 0.0086 | 64% |
| Dy–F | 2.229 | 1 | 0.0030 | 0.0031 | 0.0038 | 0.0049 | 0.0067 | 0.0087 | 60% |
| Dy–F | 2.230 | 1 | 0.0031 | 0.0033 | 0.0043 | 0.0055 | 0.0077 | 0.0100 | 71% |
| Dy–F | 2.239 | 1 | 0.0029 | 0.0031 | 0.0039 | 0.0049 | 0.0068 | 0.0088 | 66% |
| Dy–F | 2.241 | 1 | 0.0030 | 0.0032 | 0.0040 | 0.0051 | 0.0071 | 0.0092 | 68% |
| Dy–F | 2.244 | 1 | 0.0030 | 0.0032 | 0.0040 | 0.0051 | 0.0071 | 0.0092 | 75% |
| Dy–F | 2.248 | 1 | 0.0028 | 0.0030 | 0.0038 | 0.0048 | 0.0067 | 0.0086 | 66% |
| Dy–F | 2.252 | 1 | 0.0027 | 0.0029 | 0.0035 | 0.0044 | 0.0060 | 0.0078 | 67% |
| Dy–F | 2.257 | 1 | 0.0035 | 0.0040 | 0.0055 | 0.0074 | 0.0104 | 0.0136 | 71% |
| Dy–F | 2.257 | 1 | 0.0026 | 0.0028 | 0.0034 | 0.0044 | 0.0059 | 0.0076 | 65% |
| Dy–F | 2.260 | 1 | 0.0032 | 0.0034 | 0.0043 | 0.0055 | 0.0077 | 0.0099 | 77% |
| Dy–F | 2.269 | 1 | 0.0034 | 0.0036 | 0.0046 | 0.0061 | 0.0085 | 0.0110 | 72% |
| Dy–F | 2.272 | 1 | 0.0032 | 0.0034 | 0.0043 | 0.0055 | 0.0077 | 0.0099 | 62% |
| Dy–F | 2.277 | 1 | 0.0036 | 0.0043 | 0.0061 | 0.0083 | 0.0118 | 0.0154 | 63% |
| Dy–F | 2.280 | 1 | 0.0033 | 0.0036 | 0.0046 | 0.0061 | 0.0085 | 0.0110 | 67% |
| Dy–F | 2.283 | 1 | 0.0033 | 0.0035 | 0.0046 | 0.0060 | 0.0083 | 0.0108 | 74% |
| Dy–F | 2.287 | 1 | 0.0033 | 0.0035 | 0.0045 | 0.0059 | 0.0083 | 0.0107 | 60% |
| Dy–F | 2.289 | 1 | 0.0033 | 0.0035 | 0.0045 | 0.0059 | 0.0083 | 0.0108 | 67% |
| Dy–F | 2.289 | 1 | 0.0031 | 0.0033 | 0.0041 | 0.0053 | 0.0073 | 0.0094 | 63% |
| Dy–F | 2.301 | 1 | 0.0032 | 0.0036 | 0.0047 | 0.0062 | 0.0087 | 0.0114 | 54% |
| Dy–F | 2.303 | 1 | 0.0033 | 0.0036 | 0.0047 | 0.0062 | 0.0086 | 0.0112 | 50% |
| Dy–F | 2.307 | 1 | 0.0034 | 0.0037 | 0.0049 | 0.0064 | 0.0090 | 0.0117 | 55% |
| Dy–F | 2.310 | 1 | 0.0032 | 0.0035 | 0.0046 | 0.0060 | 0.0084 | 0.0109 | 55% |
| Dy–F | 2.321 | 1 | 0.0033 | 0.0036 | 0.0047 | 0.0061 | 0.0085 | 0.0111 | 60% |
| Dy–F | 2.322 | 1 | 0.0035 | 0.0039 | 0.0052 | 0.0069 | 0.0097 | 0.0127 | 53% |
| Dy–F | 2.328 | 1 | 0.0034 | 0.0037 | 0.0048 | 0.0063 | 0.0088 | 0.0114 | 57% |
| Dy–F | 2.330 | 1 | 0.0034 | 0.0038 | 0.0049 | 0.0065 | 0.0092 | 0.0119 | 50% |
| Dy–F | 2.337 | 1 | 0.0039 | 0.0045 | 0.0063 | 0.0085 | 0.0122 | 0.0159 | 57% |
| Dy–F | 2.338 | 1 | 0.0033 | 0.0037 | 0.0050 | 0.0066 | 0.0093 | 0.0121 | 53% |
| Dy–F | 2.343 | 1 | 0.0034 | 0.0039 | 0.0053 | 0.0070 | 0.0099 | 0.0129 | 49% |
| Dy–F | 2.347 | 1 | 0.0036 | 0.0041 | 0.0057 | 0.0077 | 0.0109 | 0.0143 | 48% |
| Dy–F | 2.348 | 1 | 0.0034 | 0.0038 | 0.0050 | 0.0065 | 0.0092 | 0.0120 | 47% |
| Dy–F | 2.349 | 1 | 0.0036 | 0.0041 | 0.0056 | 0.0076 | 0.0107 | 0.0140 | 46% |
| Dy–F | 2.350 | 1 | 0.0036 | 0.0039 | 0.0052 | 0.0069 | 0.0098 | 0.0127 | 50% |
| Dy–F | 2.355 | 1 | 0.0036 | 0.0046 | 0.0067 | 0.0091 | 0.0131 | 0.0171 | 43% |
| Dy–F | 2.373 | 1 | 0.0042 | 0.0049 | 0.0071 | 0.0097 | 0.0139 | 0.0182 | 46% |
| Dy–F | 2.374 | 1 | 0.0039 | 0.0045 | 0.0063 | 0.0086 | 0.0122 | 0.0160 | 43% |
| Dy–F | 2.377 | 1 | 0.0041 | 0.0049 | 0.0070 | 0.0096 | 0.0137 | 0.0180 | 52% |
| Dy–F | 2.379 | 1 | 0.0039 | 0.0044 | 0.0060 | 0.0081 | 0.0115 | 0.0151 | 47% |
| Dy–F | 2.383 | 1 | 0.0038 | 0.0045 | 0.0064 | 0.0087 | 0.0125 | 0.0163 | 39% |
| Dy–F | 2.390 | 1 | 0.0039 | 0.0044 | 0.0062 | 0.0083 | 0.0119 | 0.0155 | 47% |
| Dy–F | 2.398 | 1 | 0.0040 | 0.0045 | 0.0064 | 0.0086 | 0.0123 | 0.0162 | 52% |
| Dy–F | 2.426 | 1 | 0.0044 | 0.0053 | 0.0079 | 0.0110 | 0.0158 | 0.0208 | 30% |
| Dy–F | 2.451 | 1 | 0.0047 | 0.0061 | 0.0095 | 0.0133 | 0.0193 | 0.0255 | 30% |
| Dy–F | 2.460 | 1 | 0.0046 | 0.0055 | 0.0082 | 0.0113 | 0.0163 | 0.0215 | 30% |
| Dy–F | 2.498 | 1 | 0.0047 | 0.0059 | 0.0089 | 0.0125 | 0.0181 | 0.0238 | 28% |
| Dy–F | 2.502 | 1 | 0.0048 | 0.0061 | 0.0093 | 0.0130 | 0.0188 | 0.0248 | 26% |
| Dy–F | 2.518 | 1 | 0.0060 | 0.0081 | 0.0131 | 0.0187 | 0.0275 | 0.0363 | 14% |
| Dy–F | 2.597 | 1 | 0.0065 | 0.0097 | 0.0163 | 0.0235 | 0.0346 | 0.0458 | 3% |
| Dy–F | 2.647 | 1 | 0.0061 | 0.0115 | 0.0202 | 0.0293 | 0.0434 | 0.0575 | −24% |
| Dy–F | 2.724 | 1 | 0.0095 | 0.0218 | 0.0406 | 0.0600 | 0.0893 | 0.1188 | −42% |

Where a shell is narrow, a measurement sees its thermal σ² and the static variance of its lengths added together. By kind, and split at any gap of over 0.2 Å, these are:

| Pair | Contacts in the primitive cell | Mean length (Å) | Static variance (Å²) | Thermal σ² at 20 K (Å²) | At 300 K | Range of lengths (Å) | Range of σ² at 300 K |
| --- | --- | --- | --- | --- | --- | --- | --- |
| Al–N | 12 | 1.852 | 0.0001 | 0.0026 | 0.0030 | 1.841 to 1.870 | 0.0028 to 0.0032 |
| Dy–N | 12 | 2.302 | 0.0019 | 0.0031 | 0.0048 | 2.259 to 2.380 | 0.0040 to 0.0068 |
| Al–F | 4 | 1.847 | 0.0012 | 0.0035 | 0.0051 | 1.808 to 1.903 | 0.0036 to 0.0080 |
| Dy–F | 61 | 2.320 | 0.0131 | 0.0036 | 0.0084 | 2.151 to 2.724 | 0.0036 to 0.0600 |

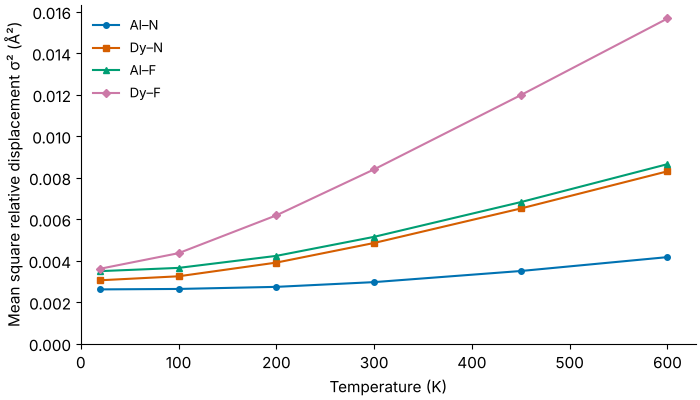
The mean σ² of each kind of near contact in S2. A stiff bond has a small value that rises slowly.

#### Pair distribution

Every pair within 13.5 Å adds a Gaussian of variance σ² at its distance. With ρᵢⱼ(r) the pairs of two elements per Å and per atom, each counted from both of its atoms, ρ the atoms per Å³ and w an element's weight, G(r) = Σ wᵢ·wⱼ·ρᵢⱼ(r)/(⟨w⟩²·r) − 4πr·ρ. Here ρ = 1/13.450. For X-rays w is taken as the atomic number, and for neutrons it is the natural element's scattering length in pymatgen's table. At 300 K, in 1/Å²:

| r (Å) | X-rays | neutrons |
| --- | --- | --- |
| 1.20 | −1.12 | −1.12 |
| 1.30 | −1.21 | −1.21 |
| 1.40 | −1.31 | −1.31 |
| 1.50 | −1.40 | −1.40 |
| 1.60 | −1.49 | −1.49 |
| 1.70 | −1.56 | −1.54 |
| 1.80 | −1.30 | −0.93 |
| 1.90 | −1.43 | −1.05 |
| 2.00 | −1.79 | −1.77 |
| 2.10 | −0.82 | −0.69 |
| 2.20 | 2.55 | 3.60 |
| 2.30 | 3.74 | 5.57 |
| 2.40 | 1.09 | 2.04 |
| 2.50 | −0.90 | −0.26 |
| 2.60 | −1.54 | −0.68 |
| 2.70 | −1.81 | −0.75 |
| 2.80 | −1.96 | −0.81 |
| 2.90 | −1.92 | −1.05 |
| 3.00 | −1.40 | −0.86 |
| 3.10 | −1.34 | −0.78 |
| 3.20 | −1.72 | −1.15 |
| 3.30 | −2.12 | −1.59 |
| 3.40 | −1.85 | −1.51 |
| 3.50 | 0.07 | −0.64 |
| 3.60 | 2.11 | 0.31 |
| 3.70 | 3.83 | 1.10 |
| 3.80 | 3.81 | 1.20 |
| 3.90 | 3.42 | 1.29 |
| 4.00 | 1.44 | 0.51 |
| 4.10 | 0.17 | −0.13 |
| 4.20 | 0.30 | −0.06 |
| 4.30 | 0.10 | 0.06 |
| 4.40 | −0.50 | −0.01 |
| 4.50 | −0.41 | 0.12 |
| 4.60 | −0.46 | 0.25 |
| 4.70 | −0.83 | 0.36 |
| 4.80 | −0.87 | 0.11 |
| 4.90 | −0.42 | 0.00 |
| 5.00 | −0.02 | 0.15 |
| 5.10 | −0.25 | 0.13 |
| 5.20 | −0.72 | 0.03 |
| 5.30 | −1.07 | −0.17 |
| 5.40 | −0.58 | 0.01 |
| 5.50 | 1.16 | 0.97 |
| 5.60 | 2.22 | 1.55 |
| 5.70 | 1.01 | 0.61 |
| 5.80 | −0.47 | −0.48 |
| 5.90 | −1.14 | −1.07 |
| 6.00 | −1.30 | −1.27 |
| 6.10 | −1.04 | −1.08 |
| 6.20 | −0.63 | −0.90 |
| 6.30 | −0.27 | −0.78 |
| 6.40 | 0.23 | −0.39 |
| 6.50 | 0.87 | 0.18 |
| 6.60 | 1.33 | 0.61 |
| 6.70 | 0.76 | 0.44 |
| 6.80 | 0.07 | 0.11 |
| 6.90 | −0.20 | −0.04 |
| 7.00 | −0.26 | 0.19 |
| 7.10 | −0.12 | 0.60 |
| 7.20 | 0.43 | 0.83 |
| 7.30 | 0.78 | 0.72 |
| 7.40 | 0.54 | 0.38 |
| 7.50 | 0.05 | −0.01 |
| 7.60 | −0.27 | −0.22 |
| 7.70 | 0.15 | 0.12 |
| 7.80 | 0.77 | 0.63 |
| 7.90 | 0.21 | 0.41 |
| 8.00 | −1.17 | −0.48 |

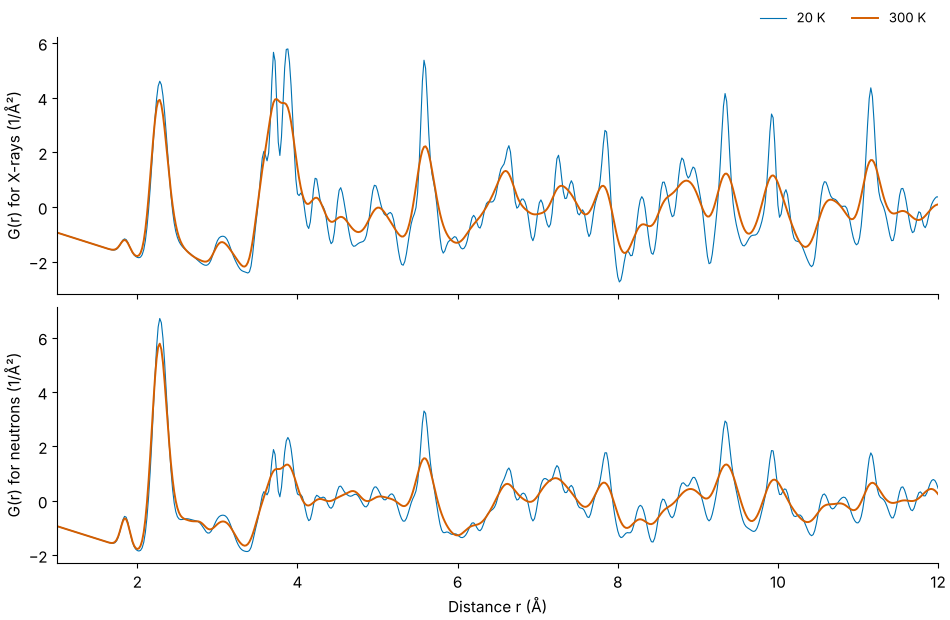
The reduced pair distribution function of S2 at 20 and 300 K, weighted for X-rays and for neutrons. The peaks' widths come from harmonic vibration alone, with no instrument's blur.

#### Kinetic energies and isotopes

An atom's kinetic energy K is half of its share of every mode's energy, and its mean force constant is its mass times its mean square angular frequency. K exceeds the classical 3kT/2 by an amount that, when hot, goes as the force constant over the mass, so among one element's sites the stiffest draws the heavy isotopes most. Modes too soft to count elsewhere are given their classical energy here. For a nominal isotope one unit heavier than the element's mean mass m, whether or not it has one, ln β = (K/kT − 3/2)/(m + 1), to first order in the mass. For the first site below at 300 K that is (61.261/25.852 − 1.5)/(14.01 + 1) = 57.95×10⁻³. Between two phases at equilibrium the difference of their 1000 ln β is the vibrational part of the fractionation, per thousand. In the heaviest elements the nucleus's size matters more.

| Element | Atoms | Nearest neighbour (Å) | K at 20 K (meV) | K at 300 K | K at 600 K | Force constant (N/m) | 1000 ln β at 300 K | At 600 K |
| --- | --- | --- | --- | --- | --- | --- | --- | --- |
| N | 1 | 1.844 | 51.871 | 61.261 | 90.158 | 293 | 57.95 | 16.24 |
| N | 1 | 1.841 | 52.106 | 61.506 | 90.324 | 297 | 58.58 | 16.45 |
| N | 1 | 1.845 | 53.318 | 62.150 | 90.663 | 305 | 60.24 | 16.89 |
| N | 1 | 1.844 | 52.486 | 61.574 | 90.327 | 297 | 58.76 | 16.46 |
| N | 1 | 1.858 | 51.737 | 60.823 | 89.785 | 283 | 56.82 | 15.76 |
| N | 1 | 1.864 | 50.622 | 60.046 | 89.325 | 272 | 54.82 | 15.17 |
| F | 1 | 2.244 | 25.776 | 45.001 | 80.775 | 98 | 12.04 | 3.11 |
| F | 1 | 2.257 | 23.473 | 44.010 | 80.249 | 82 | 10.12 | 2.60 |
| F | 1 | 2.153 | 27.649 | 46.146 | 81.399 | 118 | 14.25 | 3.72 |
| F | 1 | 2.182 | 27.377 | 45.941 | 81.283 | 114 | 13.85 | 3.60 |
| F | 1 | 2.280 | 27.193 | 45.381 | 80.965 | 104 | 12.77 | 3.30 |
| F | 1 | 2.303 | 24.719 | 44.387 | 80.444 | 88 | 10.85 | 2.79 |
| F | 1 | 2.185 | 28.345 | 46.316 | 81.478 | 120 | 14.58 | 3.79 |
| F | 1 | 2.283 | 25.854 | 44.983 | 80.764 | 98 | 12.00 | 3.10 |
| F | 1 | 1.842 | 26.476 | 45.628 | 81.137 | 110 | 13.25 | 3.46 |
| F | 1 | 1.903 | 24.792 | 44.636 | 80.594 | 93 | 11.33 | 2.94 |
| F | 1 | 2.239 | 26.538 | 45.242 | 80.900 | 102 | 12.50 | 3.23 |
| F | 1 | 2.307 | 25.607 | 44.766 | 80.643 | 94 | 11.58 | 2.99 |
| F | 1 | 2.215 | 28.242 | 46.299 | 81.483 | 120 | 14.55 | 3.80 |
| F | 1 | 2.216 | 28.064 | 46.207 | 81.432 | 119 | 14.37 | 3.75 |
| F | 1 | 2.151 | 26.516 | 45.763 | 81.210 | 112 | 13.51 | 3.53 |
| F | 1 | 2.260 | 28.839 | 46.086 | 81.336 | 115 | 14.14 | 3.66 |
| F | 1 | 2.248 | 25.996 | 45.245 | 80.913 | 102 | 12.51 | 3.25 |
| F | 1 | 2.269 | 26.137 | 44.984 | 80.757 | 97 | 12.00 | 3.10 |
| F | 1 | 2.272 | 28.576 | 46.088 | 81.344 | 116 | 14.14 | 3.66 |
| F | 1 | 2.287 | 28.019 | 45.865 | 81.227 | 112 | 13.71 | 3.55 |
| F | 1 | 1.835 | 25.886 | 45.363 | 81.003 | 106 | 12.74 | 3.33 |
| F | 1 | 1.808 | 25.056 | 45.358 | 81.027 | 107 | 12.73 | 3.36 |
| F | 1 | 2.229 | 25.869 | 45.170 | 80.871 | 101 | 12.36 | 3.21 |
| F | 1 | 2.200 | 26.901 | 45.637 | 81.121 | 109 | 13.27 | 3.45 |
| Al | 1 | 1.808 | 40.797 | 53.840 | 85.772 | 364 | 20.82 | 5.68 |
| Al | 1 | 1.835 | 40.230 | 53.480 | 85.569 | 355 | 20.32 | 5.54 |
| Al | 1 | 1.842 | 40.039 | 53.418 | 85.549 | 354 | 20.24 | 5.52 |
| Al | 1 | 1.842 | 39.286 | 52.964 | 85.310 | 344 | 19.61 | 5.36 |
| Dy | 1 | 2.259 | 12.262 | 40.503 | 78.440 | 230 | 0.41 | 0.10 |
| Dy | 1 | 2.259 | 11.554 | 40.330 | 78.351 | 207 | 0.37 | 0.09 |
| Dy | 1 | 2.203 | 13.112 | 40.783 | 78.581 | 266 | 0.47 | 0.12 |
| Dy | 1 | 2.151 | 12.733 | 40.664 | 78.520 | 250 | 0.45 | 0.11 |
| Dy | 1 | 2.153 | 12.199 | 40.606 | 78.491 | 243 | 0.43 | 0.11 |
| Dy | 1 | 2.159 | 13.337 | 40.875 | 78.629 | 279 | 0.50 | 0.13 |
| Dy | 1 | 2.230 | 12.943 | 40.648 | 78.512 | 248 | 0.44 | 0.11 |
| Dy | 1 | 2.200 | 13.337 | 40.772 | 78.578 | 266 | 0.47 | 0.12 |
| Dy | 1 | 2.229 | 12.984 | 40.603 | 78.486 | 241 | 0.43 | 0.11 |
| Dy | 1 | 2.221 | 12.617 | 40.515 | 78.441 | 229 | 0.41 | 0.10 |

### Limits

The motion is harmonic, so the peaks are symmetric. These values have no error bar of their own. No separate long-range electric term is added to the phonons, so the splitting of longitudinal from transverse optical modes is missing at Γ and rough near it. The Dy–F shell has no clear end, as the next distance after 2.724 Å is 2.921 Å. Neutrons are strongly absorbed by natural Dy, and that absorption is left out.

## Optical properties of Dy5Al2N3F12 in polymorph S2

It is one ordered structure, in space group P1.

#### Set-up

The cell has 44 atoms, and these vectors in Å, which fix the axes x, y and z and all fractional coordinates: a₁ = (5.5598, -0.0031, -0.0026); a₂ = (0.5093, 7.7748, 0.0009); a₃ = (0.2383, 3.5436, 13.4491). The 4f electrons of Dy are kept in the core, so their levels, moments and transitions are left out. The ground state is that of r²SCAN+rVV10 in VASP, at 600 eV on a 3×3×2 mesh, with 300 valence electrons.

```
       N       E                     dE             d eps       ncg     rms          rms(c)
DAV:   1    -0.626234730819E+03   -0.62623E+03   -0.94881E+00  5208   0.173E+01    0.592E+00
DAV:   2    -0.626201864696E+03    0.32866E-01   -0.11770E+00  5600   0.557E+00    0.401E+00
DAV:   3    -0.626195983854E+03    0.58808E-02   -0.32768E-01  5984   0.295E+00    0.211E+00
DAV:   4    -0.626187186549E+03    0.87973E-02   -0.96309E-02  5808   0.164E+00    0.783E-01
DAV:   5    -0.626186339886E+03    0.84666E-03   -0.58360E-03  5616   0.373E-01    0.227E-01
DAV:   6    -0.626186376508E+03   -0.36622E-04   -0.15520E-03  5816   0.197E-01    0.125E-01
DAV:   7    -0.626186340302E+03    0.36206E-04   -0.15863E-04  4872   0.675E-02    0.628E-02
DAV:   8    -0.626186309163E+03    0.31139E-04   -0.80522E-05  4776   0.644E-02    0.185E-02
DAV:   9    -0.626186311966E+03   -0.28032E-05   -0.64685E-05  4200   0.382E-02
   1 F= -.62618631E+03 E0= -.62618631E+03  d E =-.400672E-11
```

Its density was then held while many empty bands were found on other meshes. ε₂ is the sum of the squared dipoles of all the vertical transitions at each energy, integrated by tetrahedra, and ε₁ follows from it by the Kramers–Kronig relation. This treats electrons and holes as independent, so it has no excitons, no local fields and no transitions that need a phonon. These are the optical run's main settings.

```
ENCUT = 600
NBANDS = 321
ISMEAR = -5
SIGMA = 0.03
METAGGA = R2SCAN
LUSE_VDW = True
BPARAM = 11.95
CPARAM = 0.0093
ICHARG = 11
LOPTICS = True
OMEGAMAX = 120
NEDOS = 12001
CSHIFT = 1e-06
```

#### Convergence

On the 4×2×1 mesh VASP's real part begins with the static tensor:

```
  frequency dependent      REAL DIELECTRIC FUNCTION (independent particle, no local field effects) density-density
     E(ev)        X           Y           Z          XY          YZ          ZX
    0.000000    2.957833    2.955970    2.978131    0.087916    0.003325   -0.007847
```

On the 5×3×2 mesh VASP's real part begins with the static tensor:

```
  frequency dependent      REAL DIELECTRIC FUNCTION (independent particle, no local field effects) density-density
     E(ev)        X           Y           Z          XY          YZ          ZX
    0.000000    2.968442    2.965481    2.984830    0.088077    0.003040   -0.008574
```

| Mesh | Distinct points | Bands | Complete to (eV) | Least direct gap (eV) | ε₁(0) along x | Along y | Along z | Mean |
| --- | --- | --- | --- | --- | --- | --- | --- | --- |
| 4×2×1 | 6 | 328 | 22.96 | 3.892 | 2.958 | 2.956 | 2.978 | 2.964 |
| 5×3×2 | 16 | 336 | 23.54 | 3.892 | 2.968 | 2.966 | 2.985 | 2.973 |

A run is complete up to its top band's lowest level, measured from the valence top. VASP rounds the number of bands up to suit its processors, so two meshes can have unlike numbers. The finer mesh is the one used from here on. As a check, the static limit was also summed directly from the dipoles at the mesh's points, as ε = 1 + (8π e²/V) Σ w r²/ΔE, where r² is the squared dipole as a mean over x, y and z, with e² = 14.400 eV Å, V = 581.36 Å³ and w each point's weight with its spins. That gives 2.970, against 2.973 from VASP. Up to 20 eV, where both runs are complete, this sum is 2.648 on the coarser mesh and 2.646 on the finer. The table shows how this sum and the oscillator strengths build up with the transitions' energy.

| Up to (eV) | ε₁(0) so far | Electrons' worth of strength |
| --- | --- | --- |
| 4 | 1.000 | 0.00 |
| 5 | 1.018 | 0.18 |
| 6 | 1.140 | 1.76 |
| 7 | 1.324 | 5.06 |
| 8 | 1.496 | 9.13 |
| 9 | 1.649 | 13.78 |
| 10 | 1.800 | 19.54 |
| 11 | 1.985 | 28.16 |
| 12 | 2.174 | 38.69 |
| 14 | 2.425 | 56.23 |
| 16 | 2.529 | 65.95 |
| 18 | 2.592 | 73.61 |
| 20 | 2.646 | 81.78 |
| 22 | 2.692 | 90.36 |
| 24 | 2.733 | 99.44 |
| 26 | 2.766 | 108.12 |
| 28 | 2.818 | 124.14 |
| 30 | 2.884 | 147.75 |
| all | 2.970 | 192.56 |

A complete set of bands would give about the cell's 300 electrons, so 107 are missing, all in transitions above 23.54 eV. One electron's strength at the energy ΔE adds (4π e² ħ²/mV)/ΔE² = 2.37 eV²/ΔE² to the static permittivity. So the permittivity here is too low, by at most 107 × 2.37/23.54² = 0.46, and by less as far as those transitions lie higher.

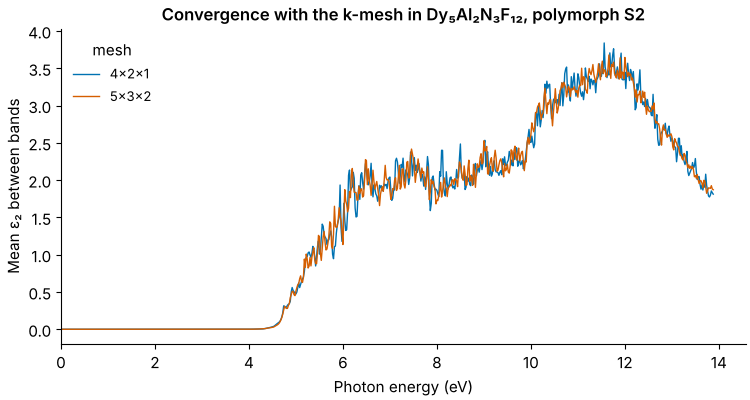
The mean ε₂ of transitions between bands on each k-mesh, as calculated, with no shift and no further smoothing.

#### The gap

The band edges were sought on the finer mesh and in a further run at the held density, at Γ and at the band edges' own points. These are VASP's levels in eV round the gap, where the edges and the least direct gap lie.

```
 k-point     2 :       0.0000    0.3333    0.5000
  band No.  band energies     occupation
    149       2.5048      2.00000
    150       3.0294      2.00000
    151       7.2453      0.00000
    152       7.4198      0.00000
 k-point     1 :       0.0000    0.0000    0.0000
  band No.  band energies     occupation
    149       2.6262      2.00000
    150       3.0260      2.00000
    151       6.9175      0.00000
    152       7.3132      0.00000
```

So r²SCAN+rVV10 has the valence top at (0, 0.333, 0.5) and the conduction bottom at Γ, and its gap is 6.9175 − 3.0294 = 3.888 eV. The least direct gap is 3.892 eV, at Γ.

A semilocal functional tends to make gaps too narrow, so the levels were calculated again in the hybrid HSE06. A gap needs fewer k-points than a spectrum does. It was run at 500 eV on a 3×2×1 mesh, with the band edges' own points added at no weight where the mesh lacks them. r²SCAN was run first with the same settings and no rVV10, to give the starting orbitals and a gap to compare with.

```
 k-point     3 :       0.0000    0.5000    0.0000
  band No.  band energies     occupation
    149       2.4638      2.00000
    150       3.0468      2.00000
    151       7.2727      0.00000
    152       7.6563      0.00000
 k-point     1 :       0.0000    0.0000    0.0000
  band No.  band energies     occupation
    149       2.6431      2.00000
    150       3.0424      2.00000
    151       7.0091      0.00000
    152       7.3580      0.00000
```

Its gap is 7.0091 − 3.0468 = 3.962 eV, and its least direct gap among these few points 3.967 eV. The hybrid then took these settings and cycles.

```
ENCUT = 500
NBANDS = 192
GGA = PE
LHFCALC = True
HFSCREEN = 0.20787
PRECFOCK = Fast
```

```
       N       E                     dE             d eps       ncg     rms          rms(c)
DAV:   1    -0.359098566261E+03   -0.35910E+03   -0.48643E+00  2256   0.854E+00    0.902E+00
DAV:   2    -0.359140865500E+03   -0.42299E-01   -0.33193E-01  2800   0.189E+00    0.114E+01
DAV:   3    -0.359131851034E+03    0.90145E-02   -0.20422E-02  2784   0.584E-01    0.946E+00
DAV:   4    -0.359127142857E+03    0.47082E-02   -0.50226E-03  2000   0.253E-01    0.721E+00
DAV:   5    -0.359125000727E+03    0.21421E-02   -0.31474E-03  2048   0.173E-01    0.542E+00
DAV:   6    -0.359123966175E+03    0.10346E-02   -0.66795E-04  1520   0.130E-01    0.406E+00
DAV:   7    -0.359123459563E+03    0.50661E-03   -0.62926E-04  1200   0.101E-01    0.303E+00
DAV:   8    -0.359123228850E+03    0.23071E-03   -0.42505E-04  1488   0.101E-01
   1 F= -.35912323E+03 E0= -.35912323E+03  d E =-.935669E-27
```

These are its levels at every point that was run.

```
 k-point     1 :       0.0000    0.0000    0.0000
  band No.  band energies     occupation
    149       2.0360      2.00000
    150       2.4047      2.00000
    151       7.2195      0.00000
    152       7.5794      0.00000
 k-point     2 :       0.3333    0.0000    0.0000
  band No.  band energies     occupation
    149       1.8777      2.00000
    150       1.9816      2.00000
    151       7.6745      0.00000
    152       7.7551      0.00000
 k-point     3 :       0.0000    0.5000    0.0000
  band No.  band energies     occupation
    149       1.8390      2.00000
    150       2.4104      2.00000
    151       7.4927      0.00000
    152       7.9234      0.00000
 k-point     4 :       0.3333    0.5000    0.0000
  band No.  band energies     occupation
    149       1.8547      2.00000
    150       1.9457      2.00000
    151       7.5505      0.00000
    152       7.9156      0.00000
 k-point     5 :       0.0000    0.3333    0.5000
  band No.  band energies     occupation
    149       1.9059      2.00000
    150       2.4092      2.00000
    151       7.5066      0.00000
    152       7.7236      0.00000
```

The valence top lies at (0, 0.5, 0) and the conduction bottom at Γ, so the gap is 7.2195 − 2.4104 = 4.809 eV. Among these points the least direct gap is 4.815 eV, at Γ. At the same settings the hybrid thus changes the gap by +0.847 eV. Those settings, with no rVV10, a lower cutoff and fewer points, take the gap from r²SCAN+rVV10's 3.888 to 3.962 eV, which no error bar here covers. Against the gap of the spectrum's own bands, HSE06's lies 4.8091 − 3.8881 = 0.9210 eV higher. Moving all their empty levels up by that puts their least direct gap at 3.892 + 0.921 = 4.81 eV.

For an error bar both were run again on a 2×2×1 mesh. First r²SCAN, then HSE06:

```
 k-point     3 :       0.0000    0.5000    0.0000
  band No.  band energies     occupation
    149       2.4662      2.00000
    150       3.0513      2.00000
    151       7.2733      0.00000
    152       7.6566      0.00000
 k-point     1 :       0.0000    0.0000    0.0000
  band No.  band energies     occupation
    149       2.6459      2.00000
    150       3.0469      2.00000
    151       7.0096      0.00000
    152       7.3586      0.00000
```

```
 k-point     3 :       0.0000    0.5000    0.0000
  band No.  band energies     occupation
    149       1.8403      2.00000
    150       2.4054      2.00000
    151       7.4938      0.00000
    152       7.9245      0.00000
 k-point     1 :       0.0000    0.0000    0.0000
  band No.  band energies     occupation
    149       2.0376      2.00000
    150       2.3998      2.00000
    151       7.2210      0.00000
    152       7.5806      0.00000
```

Here the gaps are 7.0096 − 3.0513 = 3.958 eV and 7.2210 − 2.4054 = 4.816 eV, so the hybrid's change is +0.857 eV. HSE06's gaps on the two meshes differ by |4.8091 − 4.8156| = 0.0065 eV.

Heavy atoms' orbitals make up part of the band edges, so r²SCAN was also run with spinors and spin–orbit coupling, self-consistently on a 2×2×1 mesh with the band edges' own points added. Without the coupling it gave edges that are already printed above. These are the edges with it, where each level holds one electron.

```
 k-point     3 :       0.0000    0.5000    0.0000
  band No.  band energies     occupation
    297       2.4694      1.00000
    298       2.4694      1.00000
    299       3.0430      1.00000
    300       3.0430      1.00000
    301       7.2558      0.00000
    302       7.2558      0.00000
    303       7.6348      0.00000
    304       7.6348      0.00000
 k-point     1 :       0.0000    0.0000    0.0000
  band No.  band energies     occupation
    297       2.6427      1.00000
    298       2.6427      1.00000
    299       3.0388      1.00000
    300       3.0388      1.00000
    301       7.0025      0.00000
    302       7.0025      0.00000
    303       7.3406      0.00000
    304       7.3406      0.00000
```

The gap goes from 7.0096 − 3.0513 = 3.958 eV to 7.0025 − 3.0430 = 3.960 eV, a change of +0.001 eV. Added to HSE06's gap, that gives 4.81 eV. The spectrum below leaves the coupling out.

#### Which transitions are allowed

A transition's oscillator strength along an axis is f = ΔE |r|² / (ħ²/2m), with r the dipole between its two states, read from VASP's file WAVEDER. It is added up over degenerate levels, for one spin. ħ²/2m is 3.810 eV Å². Here and below, physical constants are CODATA's. V1 is the highest filled band and C1 the lowest empty one. Here a transition counts as allowed if f reaches 0.05 along some axis, as forbidden if it stays under 0.001, and as weak in between. These are the lowest at the points of the further run, among those from at most the 11 highest filled bands to at most the 7 lowest empty ones, with r²SCAN+rVV10's own energies.

At Γ:

| ΔE (eV) | From | To | r² along x, y, z (Å²) | f along x | f along y | f along z | Kind |
| --- | --- | --- | --- | --- | --- | --- | --- |
| 3.892 | V1 (N p 72% and Dy d 19%) | C1 (Dy s 32%, Dy d 32%, N s 12% and F s 11%) | 0.0002, 0.0005, 0.0000 | 0.0003 | 0.0005 | 0.0000 | forbidden |
| 4.287 | V1 (N p 72% and Dy d 19%) | C2 (Dy d 78%) | 0.0000, 0.0000, 0.0005 | 0.0000 | 0.0000 | 0.0005 | forbidden |
| 4.291 | V2 (N p 68% and Dy d 18%) | C1 (Dy s 32%, Dy d 32%, N s 12% and F s 11%) | 0.0036, 0.0002, 0.0029 | 0.0041 | 0.0002 | 0.0033 | weak |
| 4.438 | V1 (N p 72% and Dy d 19%) | C3 (Dy d 82%) | 0.0004, 0.0001, 0.0029 | 0.0004 | 0.0001 | 0.0034 | weak |
| 4.534 | V3 (N p 70% and Dy p 12%) | C1 (Dy s 32%, Dy d 32%, N s 12% and F s 11%) | 0.0955, 0.0200, 0.0001 | 0.1136 | 0.0238 | 0.0001 | allowed |
| 4.645 | V4 (N p 67% and Dy d 15%) | C1 (Dy s 32%, Dy d 32%, N s 12% and F s 11%) | 0.1322, 0.0183, 0.0003 | 0.1611 | 0.0223 | 0.0004 | allowed |
| 4.664 | V1 (N p 72% and Dy d 19%) | C4 (Dy d 84%) | 0.0109, 0.0002, 0.0026 | 0.0134 | 0.0003 | 0.0032 | weak |
| 4.687 | V2 (N p 68% and Dy d 18%) | C2 (Dy d 78%) | 0.0036, 0.0488, 0.0005 | 0.0045 | 0.0601 | 0.0006 | allowed |
| 4.784 | V5 (N p 66%, Dy d 13% and Dy p 11%) | C1 (Dy s 32%, Dy d 32%, N s 12% and F s 11%) | 0.0085, 0.0046, 0.0063 | 0.0107 | 0.0058 | 0.0080 | weak |
| 4.834 | V1 (N p 72% and Dy d 19%) | C5 (Dy d 81%) | 0.0001, 0.0002, 0.0044 | 0.0001 | 0.0002 | 0.0056 | weak |
| 4.838 | V2 (N p 68% and Dy d 18%) | C3 (Dy d 82%) | 0.0004, 0.0042, 0.0020 | 0.0005 | 0.0053 | 0.0026 | weak |
| 4.910 | V1 (N p 72% and Dy d 19%) | C6 (Dy d 80% and F p 10%) | 0.0001, 0.0001, 0.0049 | 0.0001 | 0.0001 | 0.0063 | weak |

At (0, 0.333, 0.5):

| ΔE (eV) | From | To | r² along x, y, z (Å²) | f along x | f along y | f along z | Kind |
| --- | --- | --- | --- | --- | --- | --- | --- |
| 4.216 | V1 (N p 72% and Dy d 19%) | C1 (Dy d 79%) | 0.0025, 0.0000, 0.0042 | 0.0028 | 0.0001 | 0.0046 | weak |
| 4.390 | V1 (N p 72% and Dy d 19%) | C2 (Dy d 57% and Dy s 11%) | 0.0203, 0.0008, 0.0001 | 0.0234 | 0.0009 | 0.0001 | weak |
| 4.540 | V1 (N p 72% and Dy d 19%) | C3 (Dy d 83%) | 0.0077, 0.0002, 0.0004 | 0.0091 | 0.0003 | 0.0004 | weak |
| 4.741 | V2 (N p 66%, Dy d 17% and Dy p 10%) | C1 (Dy d 79%) | 0.0115, 0.0377, 0.0054 | 0.0143 | 0.0469 | 0.0067 | weak |
| 4.748 | V1 (N p 72% and Dy d 19%) | C4 (Dy d 81%) | 0.0148, 0.0000, 0.0017 | 0.0184 | 0.0000 | 0.0021 | weak |
| 4.832 | V1 (N p 72% and Dy d 19%) | C5 (Dy d 81%) | 0.0129, 0.0006, 0.0050 | 0.0163 | 0.0008 | 0.0064 | weak |
| 4.873 | V3 (N p 69% and Dy d 12%) | C1 (Dy d 79%) | 0.0023, 0.0043, 0.0480 | 0.0029 | 0.0054 | 0.0613 | allowed |
| 4.913 | V1 (N p 72% and Dy d 19%) | C6 (Dy d 79%) | 0.0071, 0.0007, 0.0005 | 0.0092 | 0.0010 | 0.0007 | weak |
| 4.915 | V2 (N p 66%, Dy d 17% and Dy p 10%) | C2 (Dy d 57% and Dy s 11%) | 0.0055, 0.0063, 0.0126 | 0.0071 | 0.0081 | 0.0162 | weak |
| 4.962 | V1 (N p 72% and Dy d 19%) | C7 (Dy d 72%) | 0.0138, 0.0000, 0.0013 | 0.0179 | 0.0000 | 0.0016 | weak |
| 4.983 | V4 (N p 65% and Dy d 16%) | C1 (Dy d 79%) | 0.0012, 0.0035, 0.0430 | 0.0016 | 0.0046 | 0.0562 | allowed |
| 5.047 | V3 (N p 69% and Dy d 12%) | C2 (Dy d 57% and Dy s 11%) | 0.0631, 0.0309, 0.0004 | 0.0837 | 0.0410 | 0.0006 | allowed |

The lowest transition, at Γ, goes from N p 72% and Dy d 19% to Dy s 32%, Dy d 32%, N s 12% and F s 11%. It is forbidden. The lowest allowed one at the points listed lies 0.642 eV higher, at Γ.

#### The spectrum

These are rows of VASP's imaginary part, every 0.1 eV and then every 0.5, on the 5×3×2 mesh, from just under the gap, before any shift.

```
  frequency dependent IMAGINARY DIELECTRIC FUNCTION (independent particle, no local field effects) density-density
     E(ev)      X         Y         Z        XY        YZ        ZX
    3.600000    0.000000    0.000000    0.000000    0.000000    0.000000    0.000000
    3.700000    0.000000    0.000000    0.000000    0.000000    0.000000    0.000000
    3.800000    0.000000    0.000000    0.000000    0.000000    0.000000    0.000000
    3.900000    0.000004    0.000002    0.000001   -0.000000   -0.000000   -0.000001
    4.000000    0.000668    0.000283    0.000215   -0.000055   -0.000022   -0.000118
    4.100000    0.002336    0.000972    0.000776   -0.000197   -0.000078   -0.000430
    4.200000    0.004548    0.001806    0.001614   -0.000408   -0.000154   -0.000918
    4.300000    0.010949    0.002683    0.004707   -0.001205   -0.000227   -0.002529
    4.400000    0.033852    0.008002    0.006858   -0.006459   -0.000963   -0.001742
    4.500000    0.046530    0.019396    0.011750   -0.011697   -0.002230   -0.000463
    4.600000    0.094327    0.050474    0.026380   -0.021414   -0.001784   -0.000318
    4.700000    0.223294    0.172507    0.076679   -0.007891   -0.002221    0.004612
    4.800000    0.398212    0.271377    0.163030    0.015905    0.005563    0.004194
    4.900000    0.459770    0.377526    0.556235   -0.066739    0.064954   -0.011486
    5.000000    0.498042    0.414930    0.627662    0.006322    0.007720    0.000329
    5.100000    0.818609    0.890232    0.517378    0.186516   -0.048164   -0.080310
    5.200000    0.580838    1.077971    0.383753    0.192172   -0.023090   -0.007367
    5.300000    0.922233    1.537909    0.604069    0.411144   -0.041271    0.007978
    5.400000    0.613492    1.641570    0.531937    0.228514   -0.013436   -0.020747
    5.500000    1.100930    1.791195    1.008812    0.412492    0.063026   -0.058538
    5.600000    0.907642    1.719308    1.415077    0.143821    0.141026    0.068922
    5.700000    0.906891    1.686626    1.104064    0.114576   -0.031854   -0.120915
    5.800000    0.811651    1.519334    1.314877    0.256595   -0.056971   -0.026247
    5.900000    0.889832    1.455498    1.991627    0.142017   -0.081152   -0.000606
    6.000000    1.018122    1.315375    1.010697    0.147628    0.151286    0.007467
    6.100000    1.654950    1.759864    1.245552    0.397358    0.095024    0.070835
    6.200000    2.140381    2.551463    1.990713    0.451470    0.161553    0.054950
    6.300000    1.806692    1.749212    1.702473    0.512302   -0.101855    0.261888
    6.400000    2.035914    1.624200    2.038337    0.401666   -0.193698   -0.058251
    6.500000    2.750705    2.116230    2.002432    0.839576   -0.012102    0.076780
    6.600000    2.093474    1.621843    1.591665    0.463665    0.209842    0.021263
    6.700000    2.631647    1.439179    1.832288    0.236152    0.051784    0.155065
    6.800000    1.864070    1.258378    2.149139    0.313232   -0.085828    0.072026
    6.900000    2.962497    1.888792    2.301086    0.691292   -0.072039   -0.111209
    7.000000    2.015786    1.465607    2.085870    0.247892   -0.040144   -0.120866
    7.100000    2.565809    1.562094    1.995828    0.111176    0.024057   -0.033708
    7.200000    2.587913    1.716547    2.566955    0.095866    0.174537   -0.078712
    7.300000    2.309312    1.741021    1.959232    0.216997    0.011728    0.020874
    7.400000    2.151947    1.593193    2.168070    0.007626    0.002246    0.001722
    7.500000    2.169247    2.031410    2.654616    0.501084   -0.052588    0.118408
    7.600000    1.863149    2.408624    2.631507    0.474023   -0.027744    0.027053
    7.700000    1.604363    2.235855    2.428319    0.399104   -0.082424   -0.135270
    7.800000    1.658688    2.493625    2.347414    0.306912   -0.008539   -0.142439
    7.900000    1.686727    1.978673    2.256558    0.336999    0.148025   -0.006073
    8.000000    1.492307    1.760671    1.895714    0.182148    0.050107    0.051320
    8.100000    1.483082    1.751553    1.980976    0.114921    0.015111   -0.018285
    8.200000    1.404220    1.938910    2.318153    0.156104   -0.075793   -0.034956
    8.300000    1.514318    1.968270    2.149921    0.346033   -0.189712   -0.111622
    8.400000    1.475331    1.767214    2.577254    0.232749   -0.103865   -0.154104
    8.500000    1.787761    2.134208    2.772114    0.352109   -0.185895   -0.087185
    8.600000    1.749557    1.985249    2.607193    0.399128   -0.088392   -0.048127
    8.700000    1.938578    1.852508    2.117713    0.481599    0.128288   -0.116419
    8.800000    2.076827    1.931748    2.191247    0.412484    0.212762    0.062786
    8.900000    2.216565    1.793111    2.239241    0.251668    0.063079   -0.005989
    9.000000    2.587291    2.528317    2.593745    0.167162    0.037898    0.354714
    9.100000    2.121940    1.957267    2.179772    0.140666    0.106592   -0.108074
    9.200000    2.284322    1.938939    2.145865    0.098327    0.113523   -0.101534
    9.300000    2.329870    1.969917    2.062556    0.149108   -0.008735   -0.013107
    9.400000    2.283073    1.955692    2.188244    0.113500   -0.028801   -0.041837
    9.500000    2.325524    2.286304    2.244610   -0.011503   -0.104628   -0.037680
    9.600000    2.662322    2.383204    2.187678   -0.038094   -0.010895   -0.078251
    9.700000    2.411806    2.155692    2.234900   -0.053305    0.091721   -0.052274
    9.800000    2.441583    2.207964    2.389902   -0.016262    0.110795   -0.095471
    9.900000    2.321532    2.295397    2.039520    0.018429    0.073576   -0.048013
   10.000000    2.824082    2.459280    2.383246    0.245961    0.053720    0.006891
   10.100000    3.208006    2.731353    2.885262    0.308288    0.219238    0.019424
   10.200000    3.521729    2.535760    2.758191    0.136651    0.114005    0.002905
   10.300000    3.721100    2.833995    3.232450   -0.023287    0.139743    0.076877
   10.400000    3.623093    2.769744    2.927898   -0.137429   -0.003599   -0.121969
   10.500000    3.462783    2.750150    2.865990   -0.034317   -0.012147    0.014172
   10.600000    3.704854    2.680562    2.840742   -0.086029    0.023772   -0.120516
   10.700000    3.981764    3.041074    2.962096   -0.062472    0.066927   -0.072612
   10.800000    3.785423    3.096957    2.925529   -0.048728    0.020082   -0.094771
   10.900000    3.502646    3.116184    3.004415   -0.126080   -0.120200   -0.057640
   11.000000    3.276450    2.953035    2.889359    0.003750   -0.252190    0.010663
   11.100000    3.238633    3.267561    3.271777   -0.071614   -0.168050    0.034651
   11.200000    3.178613    3.273289    2.930692   -0.248882   -0.314123    0.037590
   11.300000    3.450642    3.664559    3.349890   -0.260737   -0.183147    0.060289
   11.400000    3.286251    3.393259    3.582401   -0.354114   -0.105920   -0.070983
   11.500000    3.365951    3.506465    3.624543   -0.246910   -0.105700   -0.077836
   11.600000    3.314309    3.309377    3.580107   -0.185974   -0.186307   -0.231819
   11.700000    3.157722    3.238198    3.476820   -0.167034    0.026743   -0.109876
   11.800000    3.512639    3.189375    3.605485   -0.266438   -0.064917   -0.220617
   11.900000    3.676895    3.638373    4.031125   -0.270608    0.029965    0.015620
   12.000000    3.583729    3.636884    3.764916   -0.213026   -0.101201   -0.092442
   12.100000    3.427692    3.370940    3.361195   -0.149596   -0.033127    0.056282
   12.200000    3.218659    3.485773    3.124885   -0.206343   -0.054848    0.028764
   12.300000    3.132717    3.156646    3.051443   -0.176237   -0.116585   -0.001539
   12.400000    3.185228    3.063018    3.031269   -0.022714   -0.051849   -0.006737
   12.500000    3.079676    2.961499    2.864743    0.013758   -0.026452   -0.046672
   12.600000    3.055534    2.803867    2.998443   -0.027250   -0.014414   -0.064211
   12.700000    2.959779    2.551284    2.674351   -0.107517   -0.085255   -0.160487
   12.800000    2.669632    2.854500    2.596009   -0.062897   -0.068180   -0.072073
   12.900000    2.460305    2.531964    2.664797   -0.122526   -0.075135   -0.048721
   13.000000    2.598455    2.713541    2.502592   -0.045296   -0.045544   -0.050978
   13.100000    2.499886    2.615206    2.300796   -0.080117   -0.069537   -0.042621
   13.200000    2.341605    2.480333    2.217521   -0.178669    0.046263   -0.064014
   13.300000    2.142553    2.501666    2.114575   -0.093200   -0.083139   -0.035817
   13.400000    2.228383    2.360935    2.049917   -0.061044   -0.078342   -0.121328
   13.500000    2.004252    2.159676    2.160725    0.004627    0.002644   -0.031221
   13.600000    1.868163    2.023423    2.103293   -0.012565    0.004235   -0.049525
   13.700000    1.954109    2.053690    2.062460    0.093786   -0.003595    0.060776
   13.800000    1.911734    2.024871    1.752962   -0.036626   -0.062129   -0.023549
   14.000000    1.579753    1.694782    1.568668   -0.011377    0.035681   -0.012861
   14.500000    1.352927    1.424325    1.409189   -0.032786    0.008318   -0.004046
   15.000000    1.204741    1.066975    1.143520    0.002245    0.034735    0.007133
   15.500000    0.978519    1.045684    1.067248    0.013874   -0.011543    0.000207
   16.000000    0.858009    0.963055    0.932973    0.015541    0.052465   -0.019519
   16.500000    0.790682    0.791522    0.894038   -0.034045    0.010889   -0.007067
   17.000000    0.818654    0.884031    0.873730   -0.025064    0.017044   -0.008479
   17.500000    0.802346    0.894545    0.816706   -0.014962    0.000568   -0.013635
   18.000000    0.899710    0.888107    0.809196    0.002527   -0.004110    0.000270
   18.500000    0.852948    0.927252    0.891860    0.040808    0.004514    0.004894
   19.000000    0.813719    0.807162    0.827746    0.023991    0.012056   -0.010366
   19.500000    0.776167    0.742587    0.780364    0.023014   -0.013050    0.021383
   20.000000    0.664936    0.753910    0.760933    0.021908    0.006409    0.004764
   20.500000    0.794487    0.774662    0.797978    0.017351    0.018603   -0.007417
   21.000000    0.755074    0.804540    0.786528    0.013027    0.005740   -0.013365
   21.500000    0.738098    0.746212    0.752773    0.016481    0.000217    0.013666
   22.000000    0.778277    0.766887    0.772802   -0.012231    0.013640    0.001813
   22.500000    0.720355    0.768121    0.710407   -0.022805    0.019765    0.014090
   23.000000    0.774816    0.781509    0.738782   -0.025977   -0.009692    0.010467
   23.500000    0.728813    0.743679    0.738328   -0.043448    0.021410    0.002768
```

Every transition under 30 eV was moved up by the 0.921 eV that brings the gap to HSE06's, with its dipole kept, and ε₁ was found again. That takes the mean static permittivity from 2.97 to 2.82, with principal values from 2.73 to 2.89.

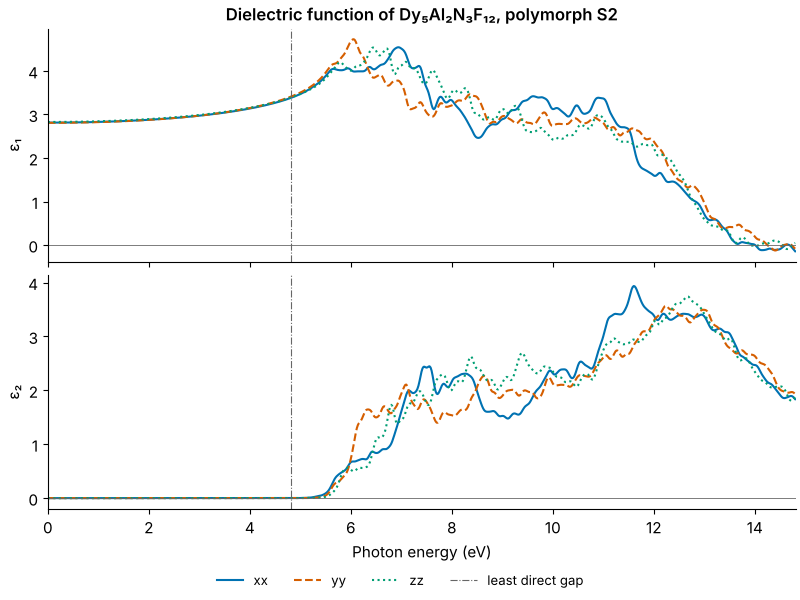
The real (top) and imaginary (bottom) diagonal parts of the dielectric tensor from independent transitions in r²SCAN+rVV10, moved up by 0.92 eV to HSE06's gap, smoothed by 0.05 eV.

The table gives the tensor that results, in the axes above, each value as a mean over 0.02 eV. The complex index is n + ik = √ε, the absorption coefficient is α = 4πk/λ, and the reflectance face on is |(√ε − 1)/(√ε + 1)|². In the table n, k and α are those of the mean of the tensor's diagonal, and R is the mean over its three principal polarisations.

| Energy (eV) | ε₁ xx | ε₁ yy | ε₁ zz | ε₁ xy | ε₁ xz | ε₁ yz | ε₂ xx | ε₂ yy | ε₂ zz | ε₂ xy | ε₂ xz | ε₂ yz | n | k | α (1/µm) | R (%) |
| --- | --- | --- | --- | --- | --- | --- | --- | --- | --- | --- | --- | --- | --- | --- | --- | --- |
| 0.0 | 2.81 | 2.81 | 2.83 | 0.08 | -0.01 | 0.00 | 0.00 | 0.00 | 0.00 | 0.00 | 0.00 | 0.00 | 1.678 | 0.000 | 0.00 | 6.4 |
| 0.5 | 2.82 | 2.81 | 2.83 | 0.08 | -0.01 | 0.00 | 0.00 | 0.00 | 0.00 | 0.00 | 0.00 | 0.00 | 1.679 | 0.000 | 0.00 | 6.4 |
| 1.0 | 2.83 | 2.82 | 2.84 | 0.08 | -0.01 | 0.00 | 0.00 | 0.00 | 0.00 | 0.00 | 0.00 | 0.00 | 1.683 | 0.000 | 0.00 | 6.5 |
| 1.5 | 2.85 | 2.85 | 2.86 | 0.08 | -0.01 | 0.00 | 0.00 | 0.00 | 0.00 | 0.00 | 0.00 | 0.00 | 1.689 | 0.000 | 0.00 | 6.6 |
| 2.0 | 2.88 | 2.88 | 2.89 | 0.08 | -0.01 | 0.00 | 0.00 | 0.00 | 0.00 | 0.00 | 0.00 | 0.00 | 1.698 | 0.000 | 0.00 | 6.7 |
| 2.5 | 2.92 | 2.92 | 2.93 | 0.09 | -0.01 | 0.00 | 0.00 | 0.00 | 0.00 | 0.00 | 0.00 | 0.00 | 1.710 | 0.000 | 0.00 | 6.9 |
| 3.0 | 2.97 | 2.97 | 2.99 | 0.09 | -0.01 | 0.00 | 0.00 | 0.00 | 0.00 | 0.00 | 0.00 | 0.00 | 1.726 | 0.000 | 0.00 | 7.1 |
| 3.5 | 3.04 | 3.05 | 3.06 | 0.10 | -0.01 | 0.00 | 0.00 | 0.00 | 0.00 | 0.00 | 0.00 | 0.00 | 1.746 | 0.000 | 0.00 | 7.4 |
| 3.9 | 3.12 | 3.12 | 3.13 | 0.11 | -0.01 | 0.00 | 0.00 | 0.00 | 0.00 | 0.00 | 0.00 | 0.00 | 1.767 | 0.000 | 0.00 | 7.7 |
| 4.0 | 3.14 | 3.15 | 3.15 | 0.11 | -0.01 | 0.00 | 0.00 | 0.00 | 0.00 | 0.00 | 0.00 | 0.00 | 1.774 | 0.000 | 0.00 | 7.8 |
| 4.1 | 3.16 | 3.17 | 3.17 | 0.12 | -0.01 | 0.01 | 0.00 | 0.00 | 0.00 | 0.00 | 0.00 | 0.00 | 1.780 | 0.000 | 0.00 | 7.9 |
| 4.2 | 3.18 | 3.20 | 3.20 | 0.12 | -0.01 | 0.01 | 0.00 | 0.00 | 0.00 | 0.00 | 0.00 | 0.00 | 1.787 | 0.000 | 0.00 | 8.0 |
| 4.3 | 3.21 | 3.22 | 3.22 | 0.12 | -0.01 | 0.01 | 0.00 | 0.00 | 0.00 | 0.00 | 0.00 | 0.00 | 1.794 | 0.000 | 0.00 | 8.1 |
| 4.4 | 3.24 | 3.25 | 3.25 | 0.13 | -0.01 | 0.01 | 0.00 | 0.00 | 0.00 | 0.00 | 0.00 | 0.00 | 1.802 | 0.000 | 0.00 | 8.2 |
| 4.5 | 3.27 | 3.29 | 3.28 | 0.13 | -0.01 | 0.01 | 0.00 | 0.00 | 0.00 | 0.00 | 0.00 | 0.00 | 1.811 | 0.000 | 0.00 | 8.3 |
| 4.6 | 3.30 | 3.32 | 3.31 | 0.13 | -0.01 | 0.01 | 0.00 | 0.00 | 0.00 | 0.00 | 0.00 | 0.00 | 1.820 | 0.000 | 0.00 | 8.4 |
| 4.7 | 3.34 | 3.36 | 3.35 | 0.14 | -0.01 | 0.01 | 0.00 | 0.00 | 0.00 | 0.00 | 0.00 | 0.00 | 1.830 | 0.000 | 0.00 | 8.6 |
| 4.8 | 3.38 | 3.40 | 3.38 | 0.14 | -0.01 | 0.01 | 0.00 | 0.00 | 0.00 | 0.00 | 0.00 | 0.00 | 1.840 | 0.000 | 0.00 | 8.8 |
| 4.9 | 3.42 | 3.45 | 3.42 | 0.15 | -0.01 | 0.01 | 0.00 | 0.00 | 0.00 | 0.00 | 0.00 | 0.00 | 1.852 | 0.000 | 0.00 | 8.9 |
| 5.0 | 3.47 | 3.50 | 3.47 | 0.15 | -0.01 | 0.01 | 0.00 | 0.00 | 0.00 | 0.00 | 0.00 | 0.00 | 1.866 | 0.000 | 0.02 | 9.1 |
| 5.1 | 3.53 | 3.56 | 3.52 | 0.16 | -0.01 | 0.01 | 0.00 | 0.00 | 0.00 | 0.00 | 0.00 | 0.00 | 1.881 | 0.001 | 0.03 | 9.3 |
| 5.2 | 3.59 | 3.63 | 3.58 | 0.17 | -0.01 | 0.01 | 0.01 | 0.00 | 0.00 | 0.00 | 0.00 | 0.00 | 1.898 | 0.001 | 0.07 | 9.6 |
| 5.3 | 3.68 | 3.72 | 3.64 | 0.17 | 0.00 | 0.01 | 0.03 | 0.01 | 0.01 | -0.01 | 0.00 | 0.00 | 1.918 | 0.004 | 0.19 | 9.9 |
| 5.4 | 3.76 | 3.82 | 3.72 | 0.19 | 0.00 | 0.01 | 0.04 | 0.02 | 0.01 | -0.01 | 0.00 | 0.00 | 1.941 | 0.006 | 0.33 | 10.2 |
| 5.5 | 3.88 | 3.95 | 3.82 | 0.21 | 0.00 | 0.02 | 0.08 | 0.04 | 0.02 | -0.02 | 0.00 | 0.00 | 1.971 | 0.013 | 0.71 | 10.7 |
| 5.6 | 4.04 | 4.14 | 3.96 | 0.25 | 0.00 | 0.02 | 0.18 | 0.13 | 0.06 | -0.02 | 0.00 | 0.00 | 2.011 | 0.031 | 1.75 | 11.3 |
| 5.7 | 4.01 | 4.12 | 4.08 | 0.25 | -0.01 | 0.04 | 0.41 | 0.31 | 0.16 | 0.02 | 0.01 | 0.00 | 2.018 | 0.072 | 4.19 | 11.4 |
| 5.8 | 4.00 | 4.31 | 4.32 | 0.24 | -0.01 | 0.05 | 0.46 | 0.34 | 0.47 | -0.04 | -0.01 | 0.06 | 2.054 | 0.102 | 6.02 | 12.0 |
| 5.9 | 4.02 | 4.41 | 4.13 | 0.38 | -0.01 | -0.01 | 0.48 | 0.39 | 0.48 | -0.01 | 0.02 | 0.01 | 2.049 | 0.110 | 6.59 | 11.9 |
| 6.0 | 4.06 | 4.73 | 3.96 | 0.42 | -0.05 | -0.01 | 0.75 | 0.75 | 0.52 | 0.13 | 0.01 | 0.04 | 2.068 | 0.163 | 9.91 | 12.3 |
| 6.1 | 4.02 | 4.80 | 4.14 | 0.43 | -0.05 | -0.02 | 0.71 | 1.52 | 0.56 | 0.32 | 0.11 | 0.14 | 2.090 | 0.222 | 13.74 | 12.9 |
| 6.2 | 4.06 | 4.42 | 4.11 | 0.47 | -0.04 | -0.03 | 0.69 | 1.31 | 0.53 | 0.21 | 0.03 | 0.02 | 2.058 | 0.205 | 12.90 | 12.4 |
| 6.3 | 3.95 | 4.12 | 4.20 | 0.14 | -0.02 | -0.01 | 0.73 | 1.86 | 0.69 | 0.35 | -0.04 | 0.04 | 2.040 | 0.267 | 17.07 | 12.6 |
| 6.4 | 4.15 | 3.94 | 4.62 | 0.15 | -0.02 | 0.06 | 1.09 | 1.93 | 0.72 | 0.44 | 0.00 | 0.01 | 2.080 | 0.300 | 19.46 | 13.4 |
| 6.5 | 4.10 | 3.99 | 4.59 | 0.15 | 0.02 | -0.03 | 0.88 | 1.54 | 1.28 | 0.14 | 0.04 | 0.15 | 2.077 | 0.297 | 19.58 | 13.1 |
| 6.6 | 4.20 | 4.06 | 4.42 | 0.27 | -0.02 | -0.09 | 0.87 | 1.51 | 1.05 | 0.20 | -0.09 | -0.09 | 2.074 | 0.276 | 18.48 | 12.9 |
| 6.7 | 4.24 | 3.71 | 4.61 | 0.31 | 0.10 | -0.02 | 0.70 | 1.46 | 1.09 | 0.19 | -0.03 | -0.04 | 2.063 | 0.263 | 17.84 | 12.7 |
| 6.8 | 4.38 | 3.78 | 4.26 | 0.19 | -0.01 | 0.01 | 0.87 | 1.37 | 1.90 | 0.13 | 0.04 | -0.07 | 2.062 | 0.334 | 23.02 | 13.1 |
| 6.9 | 4.38 | 3.56 | 3.88 | 0.20 | 0.10 | 0.26 | 1.25 | 1.60 | 1.10 | 0.25 | 0.05 | 0.06 | 2.012 | 0.327 | 22.88 | 12.3 |
| 7.0 | 4.50 | 3.56 | 3.93 | 0.35 | 0.03 | 0.02 | 1.54 | 1.95 | 1.54 | 0.28 | 0.11 | 0.04 | 2.041 | 0.411 | 29.15 | 13.3 |
| 7.1 | 4.47 | 3.49 | 4.40 | 0.28 | 0.08 | 0.07 | 2.01 | 2.32 | 1.82 | 0.46 | 0.10 | 0.14 | 2.088 | 0.491 | 35.35 | 14.6 |
| 7.2 | 3.94 | 3.20 | 3.96 | 0.05 | -0.02 | -0.22 | 1.91 | 1.74 | 1.85 | 0.59 | 0.28 | 0.09 | 1.979 | 0.463 | 33.79 | 13.0 |
| 7.3 | 4.06 | 3.11 | 4.10 | 0.09 | -0.26 | -0.09 | 2.00 | 1.61 | 2.01 | 0.36 | 0.03 | -0.13 | 1.994 | 0.470 | 34.76 | 13.1 |
| 7.4 | 4.28 | 3.41 | 3.74 | 0.30 | -0.16 | 0.06 | 2.76 | 1.97 | 2.05 | 0.67 | 0.08 | -0.04 | 2.029 | 0.557 | 41.79 | 14.3 |
| 7.5 | 3.51 | 2.96 | 3.66 | -0.12 | -0.08 | 0.15 | 2.31 | 1.78 | 1.72 | 0.48 | 0.01 | 0.13 | 1.906 | 0.508 | 38.62 | 12.5 |
| 7.6 | 3.11 | 2.87 | 4.11 | -0.27 | -0.01 | -0.16 | 2.45 | 1.54 | 1.66 | 0.33 | 0.08 | 0.10 | 1.900 | 0.496 | 38.20 | 12.5 |
| 7.7 | 3.36 | 3.04 | 3.79 | -0.10 | -0.20 | -0.15 | 1.72 | 1.22 | 2.05 | 0.27 | 0.11 | -0.05 | 1.895 | 0.440 | 34.31 | 11.6 |
| 7.8 | 3.69 | 3.39 | 3.62 | -0.07 | -0.25 | -0.01 | 2.04 | 1.59 | 2.38 | 0.24 | -0.10 | -0.06 | 1.957 | 0.512 | 40.44 | 13.1 |
| 7.9 | 3.23 | 3.13 | 3.23 | -0.21 | -0.06 | -0.03 | 2.08 | 1.58 | 2.30 | 0.22 | -0.17 | -0.03 | 1.865 | 0.532 | 42.60 | 12.2 |
| 8.0 | 3.47 | 3.19 | 3.57 | -0.17 | 0.03 | 0.05 | 2.08 | 1.57 | 1.97 | 0.02 | -0.01 | -0.03 | 1.911 | 0.490 | 39.72 | 12.3 |
| 8.1 | 3.36 | 3.39 | 3.58 | -0.04 | -0.05 | 0.05 | 2.30 | 1.62 | 2.18 | 0.05 | -0.03 | 0.08 | 1.928 | 0.528 | 43.32 | 12.9 |
| 8.2 | 3.00 | 3.27 | 3.35 | 0.08 | 0.16 | -0.12 | 2.57 | 1.81 | 2.07 | 0.05 | -0.16 | 0.01 | 1.880 | 0.572 | 47.55 | 12.9 |
| 8.3 | 2.78 | 3.39 | 3.43 | 0.05 | 0.13 | 0.02 | 2.51 | 1.67 | 2.56 | 0.13 | -0.05 | 0.07 | 1.885 | 0.597 | 50.21 | 13.3 |
| 8.4 | 2.65 | 3.43 | 2.97 | 0.17 | -0.10 | -0.04 | 2.26 | 2.00 | 2.79 | 0.39 | 0.23 | -0.01 | 1.849 | 0.635 | 54.08 | 13.3 |
| 8.5 | 2.45 | 3.57 | 3.21 | 0.02 | -0.14 | -0.07 | 1.94 | 2.11 | 2.44 | 0.42 | -0.01 | -0.07 | 1.849 | 0.585 | 50.38 | 12.5 |
| 8.6 | 2.49 | 3.25 | 2.98 | -0.10 | -0.10 | -0.04 | 1.66 | 2.44 | 2.36 | 0.45 | -0.12 | -0.11 | 1.805 | 0.597 | 52.03 | 12.2 |
| 8.7 | 2.78 | 3.03 | 3.03 | -0.21 | -0.03 | -0.01 | 1.59 | 2.28 | 2.16 | 0.35 | -0.07 | -0.02 | 1.805 | 0.557 | 49.12 | 11.8 |
| 8.8 | 2.86 | 2.95 | 2.94 | -0.07 | 0.00 | 0.07 | 1.70 | 1.90 | 2.40 | 0.21 | 0.03 | 0.07 | 1.796 | 0.556 | 49.62 | 11.7 |
| 8.9 | 2.70 | 2.72 | 2.92 | -0.17 | 0.01 | -0.09 | 1.53 | 1.72 | 1.82 | 0.13 | -0.01 | 0.03 | 1.738 | 0.487 | 43.91 | 10.1 |
| 9.0 | 2.91 | 2.90 | 3.07 | -0.17 | -0.10 | 0.01 | 1.67 | 1.96 | 2.26 | 0.23 | 0.05 | -0.08 | 1.805 | 0.544 | 49.64 | 11.6 |
| 9.1 | 2.91 | 2.84 | 2.96 | -0.03 | -0.09 | -0.07 | 1.41 | 2.00 | 2.35 | 0.19 | 0.00 | -0.11 | 1.786 | 0.537 | 49.49 | 11.3 |
| 9.2 | 3.08 | 2.85 | 3.19 | 0.03 | -0.11 | -0.05 | 1.60 | 1.97 | 2.23 | 0.31 | -0.12 | -0.13 | 1.822 | 0.531 | 49.47 | 11.6 |
| 9.3 | 3.11 | 2.75 | 3.26 | -0.16 | -0.04 | 0.02 | 1.53 | 1.83 | 2.69 | 0.30 | -0.13 | -0.09 | 1.829 | 0.551 | 51.95 | 12.0 |
| 9.4 | 3.37 | 2.99 | 2.82 | -0.04 | 0.02 | 0.03 | 1.63 | 2.11 | 2.97 | 0.29 | -0.14 | -0.10 | 1.851 | 0.604 | 57.58 | 13.1 |
| 9.5 | 3.31 | 2.80 | 2.71 | -0.02 | 0.05 | 0.24 | 1.79 | 2.15 | 2.61 | 0.35 | -0.08 | -0.20 | 1.817 | 0.600 | 57.79 | 12.7 |
| 9.6 | 3.43 | 2.74 | 2.49 | -0.17 | -0.03 | 0.22 | 1.99 | 2.30 | 2.50 | 0.46 | -0.03 | 0.14 | 1.810 | 0.625 | 60.81 | 12.9 |
| 9.7 | 3.42 | 2.98 | 2.64 | -0.28 | 0.07 | 0.14 | 2.23 | 1.95 | 2.42 | 0.56 | 0.03 | 0.16 | 1.835 | 0.599 | 58.88 | 12.8 |
| 9.8 | 3.44 | 3.00 | 2.63 | -0.36 | 0.03 | -0.05 | 2.24 | 1.87 | 2.41 | 0.31 | -0.01 | 0.17 | 1.836 | 0.591 | 58.71 | 12.7 |
| 9.9 | 3.47 | 3.02 | 2.63 | -0.41 | 0.09 | 0.00 | 2.23 | 2.25 | 2.22 | 0.13 | 0.14 | 0.11 | 1.845 | 0.606 | 60.78 | 12.9 |
| 10.0 | 2.96 | 2.60 | 2.24 | -0.42 | -0.32 | -0.20 | 2.10 | 1.92 | 2.29 | 0.13 | -0.05 | 0.25 | 1.724 | 0.610 | 61.83 | 11.8 |
| 10.1 | 3.10 | 2.67 | 2.44 | -0.32 | -0.04 | -0.03 | 2.26 | 2.04 | 2.19 | 0.09 | -0.12 | 0.06 | 1.764 | 0.613 | 62.78 | 12.1 |
| 10.2 | 3.02 | 2.69 | 2.32 | -0.20 | 0.02 | -0.16 | 2.27 | 2.03 | 2.09 | 0.07 | -0.05 | 0.07 | 1.746 | 0.610 | 63.04 | 11.8 |
| 10.3 | 2.84 | 2.66 | 2.53 | -0.32 | -0.08 | -0.13 | 2.40 | 2.16 | 2.15 | 0.13 | -0.10 | 0.01 | 1.756 | 0.638 | 66.56 | 12.3 |
| 10.4 | 3.10 | 2.94 | 2.52 | -0.40 | 0.00 | -0.01 | 2.18 | 2.13 | 2.12 | 0.00 | -0.05 | -0.11 | 1.792 | 0.599 | 63.10 | 12.2 |
| 10.5 | 3.28 | 2.93 | 2.81 | -0.29 | -0.02 | 0.05 | 2.65 | 2.45 | 2.08 | -0.02 | -0.09 | 0.01 | 1.851 | 0.647 | 68.89 | 13.4 |
| 10.6 | 2.91 | 2.72 | 2.70 | -0.27 | -0.10 | 0.02 | 2.45 | 2.28 | 2.27 | 0.00 | 0.01 | 0.15 | 1.789 | 0.651 | 69.99 | 12.8 |
| 10.7 | 3.07 | 2.80 | 2.77 | -0.23 | -0.09 | 0.05 | 2.41 | 2.22 | 2.33 | 0.06 | -0.02 | 0.11 | 1.814 | 0.640 | 69.38 | 12.9 |
| 10.8 | 3.29 | 2.96 | 2.87 | -0.18 | 0.09 | -0.03 | 2.36 | 2.39 | 2.00 | 0.08 | -0.16 | 0.05 | 1.847 | 0.609 | 66.67 | 12.9 |
| 10.9 | 3.45 | 2.86 | 3.01 | -0.13 | 0.04 | -0.04 | 2.64 | 2.51 | 2.48 | 0.22 | 0.05 | 0.11 | 1.886 | 0.674 | 74.47 | 14.1 |
| 11.0 | 3.47 | 2.91 | 2.94 | -0.21 | -0.03 | -0.03 | 2.93 | 2.50 | 2.69 | 0.21 | -0.02 | 0.13 | 1.901 | 0.711 | 79.29 | 14.8 |
| 11.1 | 3.16 | 2.55 | 2.59 | -0.33 | 0.09 | -0.12 | 3.55 | 2.61 | 2.94 | 0.11 | -0.13 | 0.15 | 1.854 | 0.818 | 92.05 | 15.8 |
| 11.2 | 3.08 | 2.84 | 2.68 | -0.42 | -0.07 | -0.09 | 3.46 | 2.68 | 3.18 | -0.05 | 0.15 | 0.10 | 1.883 | 0.825 | 93.63 | 16.3 |
| 11.3 | 2.80 | 2.49 | 2.49 | -0.30 | -0.08 | -0.23 | 3.40 | 2.79 | 2.87 | -0.17 | -0.12 | 0.07 | 1.813 | 0.833 | 95.39 | 15.8 |
| 11.4 | 2.83 | 2.79 | 2.46 | -0.24 | -0.03 | -0.20 | 3.42 | 2.50 | 2.79 | -0.08 | 0.06 | 0.12 | 1.825 | 0.796 | 91.94 | 15.3 |
| 11.5 | 2.77 | 2.64 | 2.38 | -0.24 | -0.03 | -0.10 | 3.56 | 2.56 | 2.74 | -0.13 | -0.11 | 0.02 | 1.806 | 0.817 | 95.27 | 15.4 |
| 11.6 | 2.25 | 2.72 | 2.27 | -0.29 | 0.03 | -0.14 | 3.98 | 2.87 | 2.88 | 0.10 | -0.09 | 0.00 | 1.796 | 0.903 | 106.15 | 16.9 |
| 11.7 | 1.89 | 2.73 | 2.27 | -0.33 | 0.03 | -0.24 | 3.74 | 2.93 | 2.91 | -0.03 | -0.07 | 0.01 | 1.765 | 0.904 | 107.24 | 16.8 |
| 11.8 | 1.74 | 2.48 | 2.34 | -0.25 | 0.12 | -0.28 | 3.53 | 3.12 | 2.99 | -0.07 | -0.09 | -0.10 | 1.743 | 0.922 | 110.26 | 16.9 |
| 11.9 | 1.64 | 2.44 | 2.22 | -0.21 | 0.03 | -0.20 | 3.51 | 3.07 | 3.03 | -0.02 | 0.02 | -0.20 | 1.723 | 0.929 | 112.07 | 16.9 |
| 12.0 | 1.53 | 2.40 | 2.32 | -0.27 | 0.05 | -0.07 | 3.59 | 3.42 | 3.45 | -0.24 | -0.02 | -0.17 | 1.753 | 0.995 | 121.05 | 18.3 |
| 12.1 | 1.70 | 2.17 | 1.97 | -0.41 | -0.04 | -0.11 | 3.22 | 3.32 | 3.06 | -0.20 | 0.01 | -0.23 | 1.688 | 0.949 | 116.37 | 17.0 |
| 12.2 | 1.51 | 2.16 | 1.98 | -0.27 | -0.07 | -0.09 | 3.38 | 3.46 | 3.41 | -0.26 | 0.13 | -0.11 | 1.700 | 1.005 | 124.23 | 18.1 |
| 12.3 | 1.43 | 1.69 | 2.08 | -0.21 | -0.22 | 0.09 | 3.27 | 3.24 | 3.43 | -0.27 | -0.04 | -0.08 | 1.654 | 1.002 | 124.86 | 17.9 |
| 12.4 | 1.48 | 1.59 | 1.90 | -0.12 | -0.14 | 0.03 | 3.23 | 3.31 | 3.52 | -0.25 | -0.09 | -0.11 | 1.642 | 1.020 | 128.22 | 18.1 |
| 12.5 | 1.32 | 1.41 | 1.63 | -0.08 | -0.04 | 0.04 | 3.47 | 3.39 | 3.55 | -0.20 | -0.27 | -0.09 | 1.615 | 1.075 | 136.17 | 19.2 |
| 12.6 | 1.10 | 1.32 | 1.36 | -0.09 | 0.06 | 0.07 | 3.41 | 3.36 | 3.65 | -0.17 | -0.14 | 0.00 | 1.574 | 1.104 | 140.95 | 19.7 |
| 12.7 | 1.10 | 1.25 | 1.03 | -0.07 | 0.09 | -0.04 | 3.43 | 3.08 | 3.80 | -0.24 | -0.23 | -0.05 | 1.540 | 1.116 | 143.68 | 19.9 |
| 12.8 | 1.10 | 1.43 | 1.06 | -0.04 | 0.19 | 0.09 | 3.25 | 3.28 | 3.54 | -0.26 | -0.13 | -0.08 | 1.543 | 1.088 | 141.19 | 19.4 |
| 12.9 | 1.03 | 1.32 | 0.84 | -0.01 | 0.11 | -0.05 | 3.21 | 3.34 | 3.53 | -0.23 | -0.08 | -0.08 | 1.514 | 1.110 | 145.11 | 19.8 |
| 13.0 | 0.76 | 1.00 | 0.57 | 0.03 | 0.14 | 0.00 | 3.41 | 3.53 | 3.39 | -0.15 | 0.02 | -0.05 | 1.467 | 1.173 | 154.55 | 21.4 |
| 13.1 | 0.57 | 0.65 | 0.38 | -0.02 | -0.01 | 0.01 | 3.16 | 3.45 | 3.34 | -0.11 | 0.03 | -0.07 | 1.395 | 1.188 | 157.71 | 21.9 |
| 13.2 | 0.67 | 0.66 | 0.46 | 0.08 | -0.03 | -0.01 | 3.08 | 3.21 | 3.14 | -0.20 | 0.06 | -0.12 | 1.378 | 1.141 | 152.63 | 20.8 |
| 13.3 | 0.57 | 0.45 | 0.47 | 0.07 | -0.06 | -0.05 | 3.23 | 3.22 | 3.12 | -0.03 | 0.04 | -0.04 | 1.365 | 1.168 | 157.51 | 21.5 |
| 13.4 | 0.42 | 0.42 | 0.33 | 0.00 | 0.11 | 0.04 | 3.11 | 2.93 | 2.92 | 0.04 | -0.07 | -0.05 | 1.305 | 1.145 | 155.44 | 21.2 |
| 13.5 | 0.23 | 0.49 | 0.31 | -0.08 | -0.09 | 0.00 | 3.16 | 2.85 | 2.96 | -0.08 | 0.04 | -0.02 | 1.295 | 1.154 | 157.94 | 21.5 |
| 13.6 | 0.19 | 0.38 | 0.01 | -0.06 | 0.04 | -0.02 | 2.87 | 2.67 | 2.82 | -0.14 | -0.16 | -0.10 | 1.222 | 1.140 | 157.13 | 21.6 |
| 13.7 | 0.08 | 0.56 | 0.21 | -0.04 | 0.03 | 0.00 | 2.46 | 2.58 | 2.39 | -0.06 | 0.00 | -0.02 | 1.177 | 1.051 | 145.95 | 19.6 |
| 13.8 | -0.02 | 0.25 | 0.21 | -0.02 | 0.06 | 0.01 | 2.64 | 2.64 | 2.58 | -0.14 | 0.02 | -0.03 | 1.177 | 1.113 | 155.72 | 21.3 |
| 13.9 | 0.03 | 0.33 | -0.04 | 0.02 | 0.04 | 0.03 | 2.61 | 2.69 | 2.56 | -0.09 | -0.02 | -0.08 | 1.169 | 1.121 | 157.93 | 21.6 |
| 14.0 | 0.04 | 0.19 | -0.01 | 0.04 | -0.01 | 0.02 | 2.55 | 2.72 | 2.30 | -0.14 | 0.01 | -0.06 | 1.139 | 1.107 | 157.10 | 21.5 |
| 14.1 | -0.17 | 0.13 | 0.01 | 0.04 | -0.03 | 0.09 | 2.34 | 2.47 | 2.21 | -0.17 | -0.03 | 0.03 | 1.079 | 1.084 | 154.89 | 21.5 |
| 14.2 | -0.18 | 0.09 | 0.01 | 0.02 | 0.03 | 0.00 | 2.24 | 2.53 | 2.24 | -0.06 | -0.06 | -0.10 | 1.075 | 1.087 | 156.43 | 21.7 |
| 14.3 | -0.04 | -0.03 | 0.04 | 0.05 | 0.03 | 0.08 | 2.10 | 2.35 | 2.03 | -0.01 | -0.12 | -0.07 | 1.037 | 1.041 | 150.94 | 20.7 |
| 14.4 | -0.16 | -0.20 | 0.15 | 0.12 | 0.10 | 0.06 | 1.95 | 2.17 | 2.03 | -0.02 | -0.01 | -0.01 | 0.996 | 1.030 | 150.31 | 21.1 |
| 14.5 | -0.14 | -0.03 | 0.09 | 0.06 | 0.07 | 0.02 | 1.86 | 2.00 | 2.02 | -0.03 | -0.05 | 0.01 | 0.983 | 0.996 | 146.40 | 20.2 |
| 14.6 | 0.05 | 0.06 | -0.05 | 0.05 | 0.17 | 0.10 | 1.85 | 2.06 | 2.07 | 0.05 | 0.01 | -0.10 | 1.004 | 0.993 | 146.93 | 19.8 |
| 14.7 | 0.02 | 0.09 | -0.04 | -0.09 | 0.01 | 0.08 | 1.91 | 1.96 | 1.81 | 0.01 | 0.01 | -0.06 | 0.979 | 0.968 | 144.21 | 19.3 |
| 14.8 | -0.18 | -0.12 | 0.04 | 0.02 | 0.02 | 0.11 | 1.78 | 1.89 | 1.95 | -0.13 | -0.02 | 0.05 | 0.946 | 0.989 | 148.42 | 20.7 |
| 15.0 | -0.04 | -0.04 | 0.06 | -0.03 | 0.10 | 0.05 | 1.67 | 1.86 | 1.64 | -0.05 | 0.00 | 0.04 | 0.925 | 0.931 | 141.49 | 19.1 |
| 15.5 | 0.01 | -0.10 | -0.02 | 0.03 | 0.03 | 0.01 | 1.44 | 1.34 | 1.38 | -0.04 | -0.02 | -0.01 | 0.823 | 0.843 | 132.48 | 18.4 |
| 16.0 | 0.12 | 0.18 | 0.26 | 0.04 | 0.02 | 0.02 | 1.17 | 1.13 | 1.20 | -0.02 | 0.03 | 0.02 | 0.827 | 0.704 | 114.12 | 13.8 |
| 16.5 | 0.30 | 0.33 | 0.36 | 0.01 | 0.02 | 0.00 | 1.01 | 1.04 | 1.06 | -0.03 | 0.03 | -0.02 | 0.842 | 0.616 | 103.01 | 10.7 |
| 17.0 | 0.45 | 0.39 | 0.42 | -0.02 | 0.01 | -0.01 | 0.89 | 0.90 | 0.96 | -0.01 | -0.02 | 0.02 | 0.846 | 0.542 | 93.43 | 8.6 |
| 17.5 | 0.53 | 0.61 | 0.52 | -0.02 | 0.02 | 0.00 | 0.80 | 0.82 | 0.89 | -0.03 | 0.01 | 0.01 | 0.883 | 0.475 | 84.17 | 6.4 |
| 18.0 | 0.63 | 0.70 | 0.56 | 0.02 | 0.03 | -0.02 | 0.82 | 0.84 | 0.84 | -0.02 | 0.00 | 0.01 | 0.915 | 0.455 | 82.97 | 5.6 |
| 18.5 | 0.76 | 0.71 | 0.72 | 0.01 | 0.03 | 0.01 | 0.83 | 0.81 | 0.80 | -0.02 | -0.01 | 0.00 | 0.955 | 0.426 | 79.94 | 4.6 |
| 19.0 | 0.71 | 0.74 | 0.74 | 0.02 | 0.02 | 0.00 | 0.88 | 0.88 | 0.85 | -0.01 | 0.04 | -0.01 | 0.968 | 0.450 | 86.65 | 5.0 |
| 19.5 | 0.73 | 0.71 | 0.72 | 0.04 | -0.01 | -0.01 | 0.77 | 0.85 | 0.81 | 0.03 | -0.03 | -0.02 | 0.951 | 0.426 | 84.10 | 4.6 |
| 20.0 | 0.72 | 0.75 | 0.74 | -0.01 | 0.02 | 0.01 | 0.76 | 0.75 | 0.79 | 0.05 | -0.02 | 0.00 | 0.950 | 0.406 | 82.27 | 4.2 |
| 20.5 | 0.75 | 0.80 | 0.80 | -0.02 | -0.02 | 0.03 | 0.77 | 0.74 | 0.78 | 0.02 | 0.01 | -0.01 | 0.970 | 0.394 | 81.89 | 3.9 |
| 21.0 | 0.84 | 0.83 | 0.82 | -0.02 | 0.01 | 0.00 | 0.71 | 0.78 | 0.81 | 0.02 | 0.01 | 0.01 | 0.989 | 0.388 | 82.69 | 3.7 |
| 21.5 | 0.81 | 0.84 | 0.80 | -0.04 | 0.02 | 0.01 | 0.75 | 0.77 | 0.78 | 0.02 | 0.00 | 0.01 | 0.984 | 0.389 | 84.85 | 3.7 |
| 22.0 | 0.81 | 0.82 | 0.75 | -0.04 | 0.01 | 0.01 | 0.76 | 0.80 | 0.80 | 0.02 | -0.03 | 0.00 | 0.976 | 0.403 | 89.76 | 4.0 |
| 22.5 | 0.83 | 0.82 | 0.81 | -0.05 | 0.00 | 0.01 | 0.76 | 0.78 | 0.77 | 0.00 | 0.00 | 0.00 | 0.986 | 0.390 | 88.95 | 3.7 |
| 23.0 | 0.83 | 0.86 | 0.81 | -0.04 | 0.01 | 0.02 | 0.74 | 0.74 | 0.72 | 0.00 | 0.01 | 0.02 | 0.984 | 0.372 | 86.81 | 3.4 |
| 23.5 | 0.86 | 0.81 | 0.82 | -0.04 | -0.01 | 0.01 | 0.76 | 0.79 | 0.74 | -0.02 | 0.01 | -0.01 | 0.988 | 0.387 | 92.18 | 3.7 |
| 24.0 | 0.84 | 0.85 | 0.85 | -0.03 | 0.00 | 0.01 | 0.74 | 0.76 | 0.76 | -0.05 | 0.00 | 0.00 | 0.993 | 0.378 | 92.00 | 3.5 |

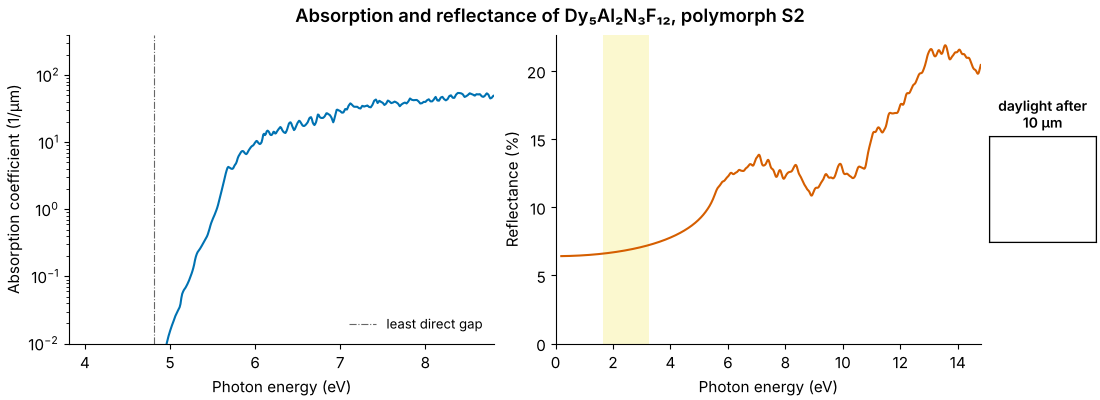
The absorption coefficient of the mean permittivity (left), and the reflectance face on as a mean over polarisations, smoothed by 0.05 eV (middle), moved up by 0.92 eV to HSE06's gap. Yellow marks the visible range. The square is the colour of daylight after 10 µm of the crystal, with no loss to reflection.

Daylight that has passed 10 µm of the crystal has the CIELAB coordinates L* 100, a* 0, b* 0, which is colourless. With no shift it has L* 100, a* 0, b* 0, which is colourless. Daylight and the eye are the CIE's standards, D65 and the observer of 1931.

These are the most prominent peaks of the mean ε₂ between bands below 15 eV, after smoothing by 0.1 eV. The shares are those of the transitions within 0.25 eV of each, by the shells on which they start and end.

| Energy (eV) | ε₂ | Largest shares |
| --- | --- | --- |
| 8.42 | 2.18 | N p → Dy d 48% and Dy d → Dy d 10% |
| 12.58 | 3.48 | F p → Dy d 53% |

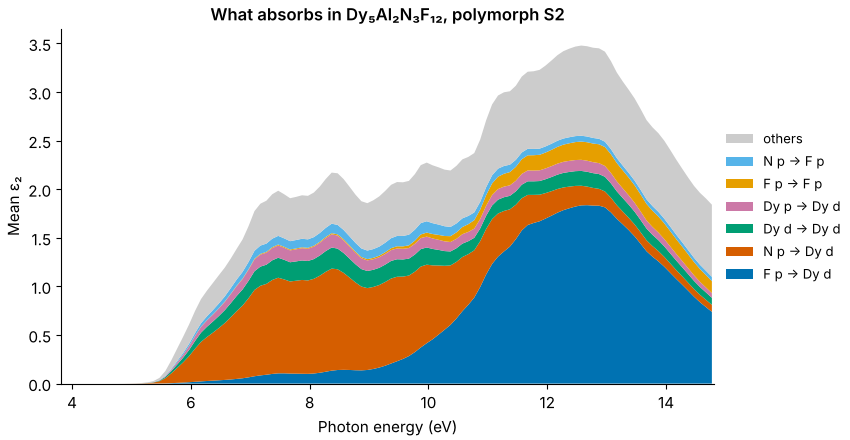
The mean ε₂, moved up by 0.92 eV to HSE06's gap, smoothed by 0.1 eV and split by the shells on which its transitions start and end. The shares are those at the coarser mesh's points, by the states' weights in the atoms' spheres.

#### Energy loss and films

A fast electron loses energy in proportion to −Im(1/ε), which peaks at a plasmon, where ε₁ passes through zero. A peak at which ε₁ stays far from zero comes from transitions between bands, and the main plasmon can lie above the range shown. Local fields, which are left out, move such peaks, and transitions above 30 eV count here only by their static part.

A free-standing film of thickness d passes the share |(1 − r²) e^(iδ) / (1 − r² e^(2iδ))|² of the light, with r = (√ε − 1)/(√ε + 1) and δ = 2π √ε d/λ. The table gives it in %, for the mean permittivity.

| Wavelength (nm) | 50 nm | 200 nm | 1000 nm |
| --- | --- | --- | --- |
| 193 | 32.3 | 1.7 | 0.0 |
| 248 | 82.1 | 99.6 | 97.4 |
| 355 | 74.4 | 99.6 | 92.3 |
| 405 | 76.2 | 82.7 | 75.4 |
| 486 | 79.8 | 77.4 | 99.4 |
| 589 | 83.9 | 93.7 | 88.3 |
| 656 | 86.1 | 99.7 | 92.7 |
| 1064 | 93.7 | 80.1 | 93.1 |
| 1550 | 96.8 | 78.0 | 92.9 |
| 2500 | 98.7 | 85.9 | 81.4 |

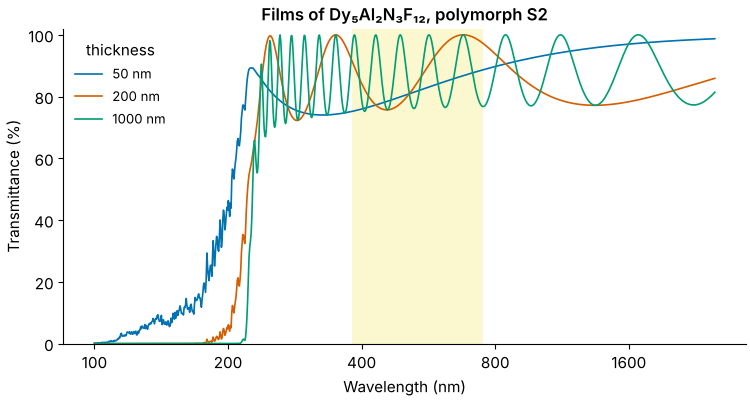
The transmittance of free-standing films of fine grains, with their interference fringes, moved up by 0.92 eV to HSE06's gap. Yellow marks the visible range.

#### Refractive index

Under the gap the principal indices are the roots of the tensor's eigenvalues, and the birefringence is the greatest less the least. The lattice's part, which lowers the index in the infrared, is left out.

| Wavelength (nm) | Least | Middle | Greatest | Mean | Birefringence |
| --- | --- | --- | --- | --- | --- |
| 355 | 1.715 | 1.749 | 1.774 | 1.746 | 0.058 |
| 405 | 1.699 | 1.731 | 1.754 | 1.728 | 0.055 |
| 486 | 1.684 | 1.715 | 1.735 | 1.711 | 0.052 |
| 589 | 1.673 | 1.703 | 1.723 | 1.700 | 0.050 |
| 656 | 1.669 | 1.699 | 1.718 | 1.696 | 0.049 |
| 1064 | 1.659 | 1.688 | 1.706 | 1.685 | 0.047 |
| 1550 | 1.656 | 1.685 | 1.702 | 1.681 | 0.046 |
| 2500 | 1.654 | 1.683 | 1.700 | 1.679 | 0.046 |
| 5000 | 1.654 | 1.682 | 1.700 | 1.678 | 0.046 |

The Abbe number is (n₅₈₉ − 1)/(n₄₈₆ − n₆₅₆) = 0.7000/0.01564 = 45. Infrared phonons and excitons, which are missing, would both lower it.

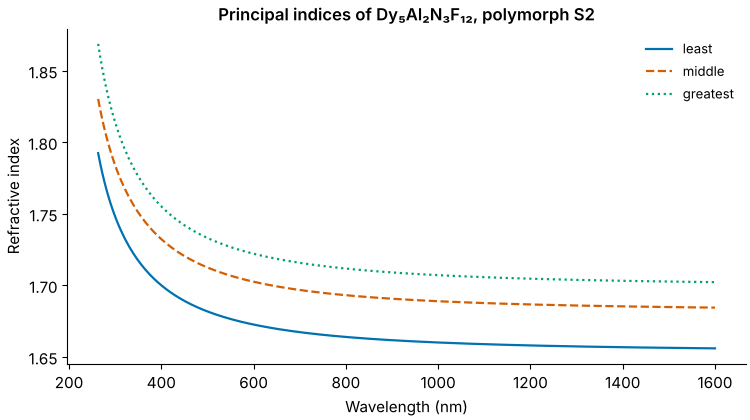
The three principal refractive indices where the crystal doesn't absorb by direct transitions, moved up by 0.92 eV to HSE06's gap. The lattice's part is left out.

Up to 3.61 eV the mean permittivity fits Sellmeier's form n² = 1.7811 + 1.0354 λ²/(λ² − 0.02306), with λ in µm, and misses by 7.6e-05 as a root mean square. From it come the group index, n − λ dn/dλ, and the dispersion of the group velocity, λ³/(2πc²) d²n/dλ². The lattice's part, which turns the dispersion negative in the infrared, is left out.

| Wavelength (nm) | Index | Group index | Dispersion (fs²/mm) |
| --- | --- | --- | --- |
| 355 | 1.746 | 1.909 | 389 |
| 405 | 1.728 | 1.842 | 294 |
| 486 | 1.711 | 1.784 | 212 |
| 589 | 1.700 | 1.747 | 158 |
| 656 | 1.696 | 1.732 | 136 |
| 1064 | 1.685 | 1.698 | 76 |
| 1550 | 1.681 | 1.687 | 50 |
| 2500 | 1.679 | 1.682 | 31 |

#### Excitons

The gap is indirect, so this is the exciton between the two band edges, and not the one that light makes directly. The band structure's run gave the edges' curvatures along x, y and z, as inverse masses in units of the free electron's: 2.241, 0.010, 0.005 for holes and 1.627, 1.953, 1.239 for electrons. Their means are 0.752 and 1.606, so the reduced mass is μ = 1/(0.752 + 1.606) = 0.424. With the electronic permittivity ε = 2.82, the hydrogen model binds an exciton by 13.606 eV × μ/ε² = 727 meV, at a radius of 0.529 Å × ε/μ = 3.5 Å. That radius is under 8 Å, the least at which the model is trusted here, so the number only says that the exciton is tightly bound.

#### Error bars

Each value was found again from the coarser mesh's spectrum, and with the gap raised by its own error bar. Its error bar is the root of the sum of the two changes' squares. That covers the sampling of the Brillouin zone alone. The last column has each value with r²SCAN+rVV10's own gap, and so shows how much it hangs on the functional. Neither covers excitons, local fields or the lattice's motion.

|  | Finer mesh | Coarser mesh | Gap raised by its error bar | ± | With no shift |
| --- | --- | --- | --- | --- | --- |
| Mean electronic permittivity after the shift | 2.816 | 2.818 | 2.815 | 0.002 | 2.973 |
| Least principal permittivity | 2.734 | 2.735 | 2.733 | 0.001 | 2.878 |
| Greatest principal permittivity | 2.887 | 2.887 | 2.886 | 0.001 | 3.055 |
| Mean index at 589 nm | 1.7000 | 1.7005 | 1.6996 | 0.0006 | 1.7545 |
| Birefringence at 589 nm without local fields | 0.0497 | 0.0493 | 0.0496 | 0.0003 | 0.0573 |
| Abbe number | 44.8 | 44.7 | 44.8 | 0.1 | 33.5 |
| Energy at which absorption first reaches 1 per µm (eV) | 5.548 | 5.513 | 5.554 | 0.036 | 4.647 |
| Absorption 0.5 eV above the least direct gap (1/µm) | 0.21 | 0.22 | 0.21 | 0.01 | 0.17 |
| Absorption 1 eV above the least direct gap (1/µm) | 6.41 | 6.43 | 6.42 | 0.02 | 5.36 |
| Reflectance at 589 nm (%) | 6.72 | 6.73 | 6.72 | 0.01 | 7.50 |

The error bar of HSE06's gaps is the 0.0065 eV between its two meshes, and covers the mesh alone.

#### Limits

The shift rests on HSE06. Another hybrid can give another gap, which the error bars don't cover.

The exciton's radius is too small for the hydrogen model, so its binding is only a rough size.

Local fields differ between the axes, so they can change the birefringence by far more than its error bar here. A self-consistent response to a field includes them, and this spectrum doesn't.





Further known sources of error: the limited number of empty bands.

## Carrier masses of Dy5Al2N3F12 (S2)

The bands are VASP's, in r²SCAN, with a Hubbard U where the polymorph has one.

The values are those of state S2, which stands for the polymorph.

### The bands

The cell, in Å, is the one relaxed in r²SCAN+rVV10, with 44 atoms. Tensors below are in its Cartesian frame, directions in square brackets are the nearest short multiples of its vectors, within 8°, and k-points are fractions of its reciprocal vectors.

```
    5.5598    -0.0031    -0.0026
    0.5093     7.7748     0.0009
    0.2383     3.5436    13.4491
```

The density was found in r²SCAN without spin–orbit coupling, in VASP, with plane waves to 500 eV on a 5×4×2 mesh. rVV10, which serves the forces, is left out.

VASP printed these iterations, with the energy, its change and the residuals:

```
       N       E                     dE             d eps       ncg     rms          rms(c)
DAV:   1    -0.635805350128E+03   -0.63581E+03   -0.95477E+00 11824   0.161E+01    0.557E+00
DAV:   2    -0.635788516446E+03    0.16834E-01   -0.11896E+00 12112   0.480E+00    0.430E+00
DAV:   3    -0.635776130042E+03    0.12386E-01   -0.27903E-01 12944   0.251E+00    0.228E+00
DAV:   4    -0.635772562265E+03    0.35678E-02   -0.10748E-01 12344   0.194E+00    0.824E-01
DAV:   5    -0.635767980271E+03    0.45820E-02   -0.15781E-02 12400   0.638E-01    0.233E-01
DAV:   6    -0.635768409724E+03   -0.42945E-03   -0.60198E-03 12048   0.397E-01    0.142E-01
DAV:   7    -0.635768402146E+03    0.75781E-05   -0.53420E-04 10192   0.104E-01    0.113E-01
DAV:   8    -0.635768175393E+03    0.22675E-03   -0.24355E-04  8680   0.172E-01    0.517E-02
DAV:   9    -0.635768110060E+03    0.65333E-04   -0.66733E-04 11240   0.151E-01    0.438E-02
DAV:  10    -0.635768063201E+03    0.46859E-04   -0.17481E-04  6520   0.863E-02    0.364E-02
DAV:  11    -0.635768065691E+03   -0.24909E-05   -0.38514E-05  5608   0.270E-02
   1 F= -.63576807E+03 E0= -.63576807E+03  d E =-.290535E-11
```

Transport needs the bands' slopes within a few kT of each edge, which a uniform mesh smooths over where a valley is narrow. So the levels were found on an 8×6×4 mesh, and its spacing was then halved, up to three times, wherever a band bends sharply near an edge. That gave 243 distinct k-points, 100 of them on the uniform mesh. 8 valence and 9 conduction bands come within 1.2 eV of the edges, and BoltzTraP2 fitted each by a Fourier series that reaches 99 Å in real space. The density, the levels and the fit took 4337 s on 16 CPUs (AMD EPYC).

These are the levels in eV that VASP returned at the 160 k-points that come nearest to either edge, with the nearest first. V1 is the highest valence level and C1 the lowest conduction level.

| k | V3 | V2 | V1 | C1 | C2 | C3 |
| --- | --- | --- | --- | --- | --- | --- |
| (0, 0, 0) | 2.4015 | 2.6427 | 3.0417 | 7.0091 | 7.3579 | 7.5139 |
| (0, 0.5, 0) | 2.3417 | 2.4635 | 3.0461 | 7.2725 | 7.6563 | 7.7048 |
| (0, 0.5, 0.25) | 2.3423 | 2.4634 | 3.0461 | 7.2728 | 7.6496 | 7.6778 |
| (0, 0.5, 0.5) | 2.3428 | 2.4632 | 3.0461 | 7.2731 | 7.6384 | 7.6633 |
| (0, 0.5, 0.125) | 2.3419 | 2.4634 | 3.0461 | 7.2726 | 7.6546 | 7.6952 |
| (0, 0.5, 0.375) | 2.3427 | 2.4633 | 3.0461 | 7.2730 | 7.6423 | 7.6666 |
| (0, 0.417, 0) | 2.3657 | 2.4817 | 3.0458 | 7.2776 | 7.6008 | 7.6850 |
| (0, 0.417, 0.125) | 2.3662 | 2.4817 | 3.0458 | 7.2795 | 7.5884 | 7.6735 |
| (0, 0.417, 0.25) | 2.3664 | 2.4816 | 3.0458 | 7.2803 | 7.5831 | 7.6567 |
| (0, 0.417, 0.375) | 2.3663 | 2.4814 | 3.0458 | 7.2794 | 7.5866 | 7.6464 |
| (0, 0.417, 0.5) | 2.3658 | 2.4814 | 3.0458 | 7.2775 | 7.5981 | 7.6439 |
| (0, 0.417, −0.375) | 2.3654 | 2.4814 | 3.0458 | 7.2757 | 7.6138 | 7.6465 |
| (0, 0.417, −0.25) | 2.3652 | 2.4815 | 3.0458 | 7.2750 | 7.6219 | 7.6575 |
| (0, 0.417, −0.125) | 2.3653 | 2.4816 | 3.0458 | 7.2757 | 7.6145 | 7.6767 |
| (0, 0.333, 0) | 2.3900 | 2.5233 | 3.0450 | 7.2908 | 7.4600 | 7.6427 |
| (0, 0.333, 0.25) | 2.3902 | 2.5230 | 3.0450 | 7.2954 | 7.4441 | 7.6163 |
| (0, 0.333, 0.5) | 2.3896 | 2.5227 | 3.0450 | 7.2885 | 7.4860 | 7.6152 |
| (0, 0.333, −0.25) | 2.3893 | 2.5230 | 3.0450 | 7.2846 | 7.5047 | 7.6359 |
| (0, 0.333, 0.125) | 2.3902 | 2.5232 | 3.0450 | 7.2947 | 7.4432 | 7.6284 |
| (0, 0.333, 0.375) | 2.3900 | 2.5228 | 3.0450 | 7.2925 | 7.4615 | 7.6121 |
| (0, 0.333, −0.375) | 2.3894 | 2.5228 | 3.0450 | 7.2854 | 7.5046 | 7.6232 |
| (0, 0.333, −0.125) | 2.3896 | 2.5232 | 3.0450 | 7.2866 | 7.4854 | 7.6468 |
| (0, 0.25, 0) | 2.4049 | 2.5692 | 3.0439 | 7.2758 | 7.3280 | 7.5945 |
| (0, 0.25, 0.125) | 2.4050 | 2.5691 | 3.0439 | 7.2710 | 7.3237 | 7.5818 |
| (0, 0.25, 0.25) | 2.4048 | 2.5689 | 3.0439 | 7.2788 | 7.3268 | 7.5742 |
| (0, 0.25, 0.375) | 2.4046 | 2.5687 | 3.0439 | 7.2926 | 7.3382 | 7.5745 |
| (0, 0.25, 0.5) | 2.4043 | 2.5686 | 3.0439 | 7.2981 | 7.3595 | 7.5807 |
| (0, 0.25, −0.375) | 2.4042 | 2.5687 | 3.0439 | 7.2964 | 7.3739 | 7.5901 |
| (0, 0.25, −0.25) | 2.4044 | 2.5689 | 3.0439 | 7.2919 | 7.3662 | 7.6009 |
| (0, 0.25, −0.125) | 2.4046 | 2.5692 | 3.0439 | 7.2852 | 7.3442 | 7.6039 |
| (0, 0.167, 0) | 2.4091 | 2.6082 | 3.0428 | 7.1402 | 7.3379 | 7.5522 |
| (0, 0.167, 0.25) | 2.4089 | 2.6079 | 3.0428 | 7.1577 | 7.3384 | 7.5387 |
| (0, 0.167, 0.5) | 2.4086 | 2.6076 | 3.0428 | 7.2391 | 7.3141 | 7.5480 |
| (0, 0.167, −0.25) | 2.4088 | 2.6080 | 3.0428 | 7.2095 | 7.3255 | 7.5623 |
| (0, 0.167, 0.125) | 2.4090 | 2.6081 | 3.0428 | 7.1363 | 7.3401 | 7.5429 |
| (0, 0.167, 0.375) | 2.4087 | 2.6077 | 3.0428 | 7.1975 | 7.3296 | 7.5413 |
| (0, 0.167, −0.375) | 2.4086 | 2.6077 | 3.0428 | 7.2456 | 7.3118 | 7.5558 |
| (0, 0.167, −0.125) | 2.4090 | 2.6082 | 3.0428 | 7.1679 | 7.3337 | 7.5611 |
| (0, 0.083, 0) | 2.4052 | 2.6338 | 3.0420 | 7.0433 | 7.3524 | 7.5238 |
| (0, 0.083, 0.125) | 2.4050 | 2.6337 | 3.0420 | 7.0484 | 7.3530 | 7.5188 |
| (0, 0.083, 0.25) | 2.4049 | 2.6335 | 3.0420 | 7.0805 | 7.3468 | 7.5172 |
| (0, 0.083, 0.375) | 2.4048 | 2.6333 | 3.0420 | 7.1284 | 7.3305 | 7.5200 |
| (0, 0.083, 0.5) | 2.4048 | 2.6332 | 3.0420 | 7.1665 | 7.3122 | 7.5247 |
| (0, 0.083, −0.375) | 2.4049 | 2.6333 | 3.0420 | 7.1564 | 7.3175 | 7.5285 |
| (0, 0.083, −0.25) | 2.4050 | 2.6335 | 3.0420 | 7.1107 | 7.3357 | 7.5306 |
| (0, 0.083, −0.125) | 2.4052 | 2.6337 | 3.0420 | 7.0665 | 7.3472 | 7.5290 |
| (0, 0, 0.25) | 2.4013 | 2.6424 | 3.0417 | 7.0642 | 7.3447 | 7.5143 |
| (0, 0, 0.5) | 2.4012 | 2.6421 | 3.0417 | 7.1408 | 7.3104 | 7.5163 |
| (0, 0, 0.125) | 2.4014 | 2.6426 | 3.0417 | 7.0240 | 7.3552 | 7.5139 |
| (0, 0, 0.375) | 2.4013 | 2.6422 | 3.0417 | 7.1143 | 7.3245 | 7.5154 |
| (0.062, 0, 0) | 2.3936 | 2.6414 | 2.9998 | 7.0393 | 7.3617 | 7.5157 |
| (0.062, 0.5, 0.5) | 2.3521 | 2.4747 | 3.0041 | 7.2740 | 7.6347 | 7.6713 |
| (0.062, 0.5, −0.375) | 2.3520 | 2.4747 | 3.0041 | 7.2740 | 7.6418 | 7.6743 |
| (0.062, 0.5, −0.25) | 2.3517 | 2.4747 | 3.0041 | 7.2737 | 7.6514 | 7.6849 |
| (0.062, 0.5, −0.125) | 2.3513 | 2.4748 | 3.0041 | 7.2733 | 7.6573 | 7.6994 |
| (0.062, 0.417, 0.5) | 2.3777 | 2.5069 | 3.0040 | 7.2717 | 7.5965 | 7.6416 |
| (0.062, 0.417, −0.375) | 2.3774 | 2.5068 | 3.0040 | 7.2700 | 7.6144 | 7.6454 |
| (0.062, 0.417, −0.25) | 2.3771 | 2.5069 | 3.0040 | 7.2690 | 7.6234 | 7.6587 |
| (0.062, 0.5, 0) | 2.3512 | 2.4748 | 3.0040 | 7.2729 | 7.6585 | 7.7025 |
| (0.062, 0.5, 0.125) | 2.3513 | 2.4748 | 3.0040 | 7.2729 | 7.6545 | 7.6914 |
| (0.062, 0.5, 0.25) | 2.3517 | 2.4748 | 3.0040 | 7.2732 | 7.6451 | 7.6799 |
| (0.062, 0.5, 0.375) | 2.3520 | 2.4747 | 3.0040 | 7.2737 | 7.6361 | 7.6734 |
| (0.062, 0.417, 0) | 2.3771 | 2.5072 | 3.0039 | 7.2707 | 7.6040 | 7.6761 |
| (0.062, 0.417, 0.125) | 2.3774 | 2.5073 | 3.0039 | 7.2725 | 7.5907 | 7.6610 |
| (0.062, 0.417, 0.25) | 2.3777 | 2.5072 | 3.0039 | 7.2735 | 7.5828 | 7.6476 |
| (0.062, 0.417, 0.375) | 2.3779 | 2.5070 | 3.0039 | 7.2732 | 7.5845 | 7.6416 |
| (0.062, 0.417, −0.125) | 2.3769 | 2.5071 | 3.0039 | 7.2693 | 7.6169 | 7.6763 |
| (0.062, −0.417, 0.5) | 2.3511 | 2.4730 | 3.0037 | 7.2860 | 7.6045 | 7.6556 |
| (0.062, −0.417, −0.375) | 2.3516 | 2.4731 | 3.0037 | 7.2879 | 7.5968 | 7.6599 |
| (0.062, −0.417, −0.25) | 2.3519 | 2.4732 | 3.0037 | 7.2888 | 7.5956 | 7.6703 |
| (0.062, −0.417, −0.125) | 2.3518 | 2.4733 | 3.0037 | 7.2880 | 7.6015 | 7.6823 |
| (0.062, −0.417, 0) | 2.3513 | 2.4733 | 3.0036 | 7.2860 | 7.6136 | 7.6824 |
| (0.062, −0.417, 0.125) | 2.3509 | 2.4732 | 3.0036 | 7.2841 | 7.6279 | 7.6670 |
| (0.062, −0.417, 0.25) | 2.3506 | 2.4731 | 3.0036 | 7.2833 | 7.6333 | 7.6520 |
| (0.062, −0.417, 0.375) | 2.3507 | 2.4730 | 3.0036 | 7.2841 | 7.6185 | 7.6535 |
| (0.062, 0.333, 0.375) | 2.3984 | 2.5510 | 3.0034 | 7.2819 | 7.4600 | 7.6054 |
| (0.062, 0.333, 0.5) | 2.3982 | 2.5508 | 3.0034 | 7.2782 | 7.4843 | 7.6112 |
| (0.062, 0.333, −0.375) | 2.3979 | 2.5508 | 3.0034 | 7.2752 | 7.5036 | 7.6216 |
| (0.062, 0.333, −0.25) | 2.3977 | 2.5509 | 3.0034 | 7.2740 | 7.5049 | 7.6349 |
| (0.062, 0.333, 0) | 2.3980 | 2.5514 | 3.0033 | 7.2788 | 7.4621 | 7.6302 |
| (0.062, 0.333, 0.125) | 2.3983 | 2.5514 | 3.0033 | 7.2826 | 7.4447 | 7.6155 |
| (0.062, 0.333, 0.25) | 2.3985 | 2.5512 | 3.0033 | 7.2839 | 7.4439 | 7.6064 |
| (0.062, 0.333, −0.125) | 2.3978 | 2.5512 | 3.0033 | 7.2753 | 7.4871 | 7.6405 |
| (0.062, −0.333, 0) | 2.3744 | 2.5041 | 3.0028 | 7.3062 | 7.4878 | 7.6479 |
| (0.062, −0.333, 0.375) | 2.3737 | 2.5037 | 3.0028 | 7.3008 | 7.5269 | 7.6222 |
| (0.062, −0.333, 0.5) | 2.3739 | 2.5037 | 3.0028 | 7.3040 | 7.5095 | 7.6207 |
| (0.062, −0.333, −0.375) | 2.3742 | 2.5037 | 3.0028 | 7.3081 | 7.4883 | 7.6219 |
| (0.062, −0.333, −0.25) | 2.3745 | 2.5039 | 3.0028 | 7.3109 | 7.4735 | 7.6285 |
| (0.062, −0.333, −0.125) | 2.3746 | 2.5041 | 3.0028 | 7.3101 | 7.4728 | 7.6401 |
| (0.062, −0.333, 0.125) | 2.3741 | 2.5040 | 3.0027 | 7.3020 | 7.5108 | 7.6423 |
| (0.062, −0.333, 0.25) | 2.3738 | 2.5039 | 3.0027 | 7.2999 | 7.5282 | 7.6294 |
| (0.062, 0.25, 0.5) | 2.4091 | 2.5924 | 3.0025 | 7.2880 | 7.3591 | 7.5779 |
| (0.062, 0.25, 0) | 2.4093 | 2.5932 | 3.0024 | 7.2760 | 7.3185 | 7.5844 |
| (0.062, 0.25, 0.125) | 2.4095 | 2.5931 | 3.0024 | 7.2749 | 7.3106 | 7.5717 |
| (0.062, 0.25, 0.25) | 2.4095 | 2.5929 | 3.0024 | 7.2808 | 7.3153 | 7.5660 |
| (0.062, 0.25, 0.375) | 2.4093 | 2.5926 | 3.0024 | 7.2873 | 7.3335 | 7.5688 |
| (0.062, 0.25, −0.375) | 2.4089 | 2.5924 | 3.0024 | 7.2856 | 7.3738 | 7.5898 |
| (0.062, 0.25, −0.25) | 2.4089 | 2.5927 | 3.0024 | 7.2823 | 7.3651 | 7.5996 |
| (0.062, 0.25, −0.125) | 2.4091 | 2.5930 | 3.0024 | 7.2792 | 7.3403 | 7.5974 |
| (0.062, 0, −0.125) | 2.3937 | 2.6413 | 2.9998 | 7.0534 | 7.3582 | 7.5178 |
| (0.062, 0, 0.125) | 2.3934 | 2.6413 | 2.9998 | 7.0535 | 7.3605 | 7.5136 |
| (0.062, −0.25, −0.375) | 2.3906 | 2.5485 | 3.0017 | 7.3184 | 7.3674 | 7.5814 |
| (0.062, −0.25, −0.25) | 2.3908 | 2.5486 | 3.0017 | 7.3110 | 7.3525 | 7.5841 |
| (0.062, −0.25, −0.125) | 2.3909 | 2.5489 | 3.0017 | 7.3046 | 7.3492 | 7.5926 |
| (0.062, −0.25, 0) | 2.3909 | 2.5490 | 3.0016 | 7.3047 | 7.3573 | 7.6025 |
| (0.062, −0.25, 0.125) | 2.3907 | 2.5489 | 3.0016 | 7.3077 | 7.3776 | 7.6047 |
| (0.062, −0.25, 0.25) | 2.3905 | 2.5487 | 3.0016 | 7.3115 | 7.3997 | 7.5963 |
| (0.062, −0.25, 0.375) | 2.3904 | 2.5485 | 3.0016 | 7.3158 | 7.4058 | 7.5874 |
| (0.062, −0.25, 0.5) | 2.3905 | 2.5484 | 3.0016 | 7.3192 | 7.3905 | 7.5831 |
| (0.062, 0.167, 0.375) | 2.4093 | 2.6240 | 3.0014 | 7.2064 | 7.3202 | 7.5380 |
| (0.062, 0.167, 0.5) | 2.4092 | 2.6239 | 3.0014 | 7.2454 | 7.3064 | 7.5475 |
| (0.062, 0.167, 0) | 2.4097 | 2.6247 | 3.0013 | 7.1528 | 7.3249 | 7.5463 |
| (0.062, 0.167, 0.125) | 2.4097 | 2.6246 | 3.0013 | 7.1490 | 7.3275 | 7.5365 |
| (0.062, 0.167, 0.25) | 2.4096 | 2.6243 | 3.0013 | 7.1691 | 7.3271 | 7.5333 |
| (0.062, 0.167, −0.375) | 2.4092 | 2.6240 | 3.0013 | 7.2522 | 7.3029 | 7.5574 |
| (0.062, 0.167, −0.25) | 2.4093 | 2.6242 | 3.0013 | 7.2183 | 7.3144 | 7.5628 |
| (0.062, 0.167, −0.125) | 2.4096 | 2.6245 | 3.0013 | 7.1791 | 7.3211 | 7.5578 |
| (0.062, −0.167, 0) | 2.3969 | 2.5919 | 3.0006 | 7.1797 | 7.3592 | 7.5591 |
| (0.062, −0.167, 0.25) | 2.3969 | 2.5917 | 3.0006 | 7.2423 | 7.3500 | 7.5599 |
| (0.062, −0.167, 0.375) | 2.3968 | 2.5915 | 3.0006 | 7.2761 | 7.3360 | 7.5532 |
| (0.062, −0.167, 0.5) | 2.3968 | 2.5914 | 3.0006 | 7.2726 | 7.3346 | 7.5489 |
| (0.062, −0.167, −0.375) | 2.3968 | 2.5914 | 3.0006 | 7.2339 | 7.3492 | 7.5460 |
| (0.062, −0.167, −0.25) | 2.3969 | 2.5916 | 3.0006 | 7.1966 | 7.3581 | 7.5462 |
| (0.062, −0.167, −0.125) | 2.3969 | 2.5918 | 3.0006 | 7.1764 | 7.3604 | 7.5513 |
| (0.062, −0.167, 0.125) | 2.3969 | 2.5919 | 3.0005 | 7.2047 | 7.3565 | 7.5635 |
| (0.062, 0.083, 0.25) | 2.4011 | 2.6411 | 3.0004 | 7.1000 | 7.3433 | 7.5144 |
| (0.062, 0.083, 0.375) | 2.4010 | 2.6408 | 3.0004 | 7.1452 | 7.3291 | 7.5187 |
| (0.062, 0.083, 0.5) | 2.4010 | 2.6407 | 3.0004 | 7.1809 | 7.3120 | 7.5257 |
| (0.062, 0.083, −0.375) | 2.4011 | 2.6408 | 3.0004 | 7.1717 | 7.3151 | 7.5315 |
| (0.062, 0.083, −0.25) | 2.4014 | 2.6411 | 3.0004 | 7.1286 | 7.3304 | 7.5335 |
| (0.062, 0.083, 0) | 2.4015 | 2.6414 | 3.0003 | 7.0646 | 7.3459 | 7.5222 |
| (0.062, 0.083, 0.125) | 2.4014 | 2.6413 | 3.0003 | 7.0696 | 7.3477 | 7.5158 |
| (0.062, 0.083, −0.125) | 2.4015 | 2.6413 | 3.0003 | 7.0867 | 7.3406 | 7.5296 |
| (0.062, −0.083, 0) | 2.3948 | 2.6243 | 2.9999 | 7.0802 | 7.3668 | 7.5284 |
| (0.062, −0.083, 0.125) | 2.3947 | 2.6242 | 2.9999 | 7.1021 | 7.3631 | 7.5305 |
| (0.062, −0.083, 0.25) | 2.3947 | 2.6240 | 2.9999 | 7.1436 | 7.3530 | 7.5294 |
| (0.062, −0.083, 0.375) | 2.3947 | 2.6238 | 2.9999 | 7.1867 | 7.3351 | 7.5271 |
| (0.062, −0.083, 0.5) | 2.3948 | 2.6237 | 2.9999 | 7.1968 | 7.3283 | 7.5255 |
| (0.062, −0.083, −0.375) | 2.3948 | 2.6237 | 2.9999 | 7.1609 | 7.3447 | 7.5236 |
| (0.062, −0.083, −0.25) | 2.3948 | 2.6240 | 2.9999 | 7.1155 | 7.3600 | 7.5229 |
| (0.062, −0.083, −0.125) | 2.3948 | 2.6242 | 2.9999 | 7.0851 | 7.3664 | 7.5249 |
| (0.062, 0, 0.25) | 2.3933 | 2.6410 | 2.9998 | 7.0916 | 7.3520 | 7.5129 |
| (0.062, 0, 0.375) | 2.3932 | 2.6408 | 2.9998 | 7.1388 | 7.3334 | 7.5148 |
| (0.062, 0, 0.5) | 2.3933 | 2.6407 | 2.9998 | 7.1639 | 7.3191 | 7.5175 |
| (0.062, 0, −0.375) | 2.3935 | 2.6408 | 2.9998 | 7.1390 | 7.3306 | 7.5188 |
| (0.062, 0, −0.25) | 2.3936 | 2.6410 | 2.9998 | 7.0916 | 7.3484 | 7.5188 |
| (0.125, 0, 0) | 2.3716 | 2.6371 | 2.8851 | 7.1247 | 7.3725 | 7.5213 |
| (0.125, 0, 0.125) | 2.3714 | 2.6370 | 2.8851 | 7.1366 | 7.3739 | 7.5166 |
| (0.125, 0, −0.125) | 2.3717 | 2.6370 | 2.8851 | 7.1368 | 7.3685 | 7.5256 |
| (0.125, 0.083, 0) | 2.3871 | 2.6450 | 2.8861 | 7.1406 | 7.3470 | 7.5240 |
| (0.125, 0.083, 0.125) | 2.3871 | 2.6449 | 2.8861 | 7.1446 | 7.3501 | 7.5165 |
| (0.125, 0.333, 0.5) | 2.3988 | 2.5792 | 2.8889 | 7.2736 | 7.5040 | 7.6089 |
| (0.125, 0.333, −0.25) | 2.3983 | 2.5792 | 2.8889 | 7.2685 | 7.5292 | 7.6247 |
| (0.125, 0.333, 0) | 2.3979 | 2.5799 | 2.8888 | 7.2713 | 7.4941 | 7.6190 |
| (0.125, 0.333, 0.25) | 2.3985 | 2.5799 | 2.8888 | 7.2770 | 7.4719 | 7.6040 |
| (0.125, 0.5, −0.25) | 2.3642 | 2.5010 | 2.8885 | 7.2765 | 7.6496 | 7.6966 |
| (0.125, 0.5, 0) | 2.3634 | 2.5011 | 2.8884 | 7.2748 | 7.6539 | 7.7086 |
| (0.125, 0.5, 0.25) | 2.3633 | 2.5013 | 2.8884 | 7.2755 | 7.6310 | 7.7021 |
| (0.125, 0.5, 0.5) | 2.3642 | 2.5011 | 2.8884 | 7.2772 | 7.6251 | 7.6926 |
| (0.125, 0.167, 0.5) | 2.4007 | 2.6361 | 2.8874 | 7.2869 | 7.3123 | 7.5463 |

BoltzTraP2 returned 3.0461 eV for the valence band's top and 7.0091 eV for the conduction band's bottom. Their difference is a gap of 3.963 eV, against 3.888 eV in the run that relaxed the cell, which had rVV10 and other settings. The gap is left as it is, with no hybrid's correction.

A series can swing between its points, so 40 further k-points beside the edges were calculated and kept out of the fit:

| k | V1 calculated | V1 fitted | C1 calculated | C1 fitted |
| --- | --- | --- | --- | --- |
| (0.004, −0.012, −0.011) | 3.0415 | 3.0416 | 7.0100 | 7.0101 |
| (−0.02, −0.009, 0.028) | 3.0375 | 3.0374 | 7.0132 | 7.0134 |
| (−0.012, 0.032, −0.071) | 3.0401 | 3.0401 | 7.0228 | 7.0235 |
| (−0.051, 0.059, 0.057) | 3.0135 | 3.0133 | 7.0508 | 7.0520 |
| (0.004, −0.012, 0.239) | 3.0415 | 3.0416 | 7.0630 | 7.0630 |
| (−0.02, −0.009, 0.278) | 3.0375 | 3.0375 | 7.0799 | 7.0798 |
| (−0.012, 0.032, 0.179) | 3.0401 | 3.0401 | 7.0407 | 7.0416 |
| (−0.051, 0.059, 0.307) | 3.0135 | 3.0134 | 7.1132 | 7.1133 |
| (0.004, −0.012, 0.489) | 3.0415 | 3.0416 | 7.1415 | 7.1414 |
| (−0.02, −0.009, −0.472) | 3.0375 | 3.0375 | 7.1411 | 7.1410 |
| (−0.012, 0.032, 0.429) | 3.0401 | 3.0401 | 7.1331 | 7.1331 |
| (−0.051, 0.059, −0.443) | 3.0135 | 3.0134 | 7.1735 | 7.1723 |
| (0.004, 0.155, −0.011) | 3.0425 | 3.0426 | 7.1239 | 7.1218 |
| (−0.02, 0.158, 0.028) | 3.0384 | 3.0382 | 7.1315 | 7.1297 |
| (−0.012, 0.199, −0.071) | 3.0415 | 3.0414 | 7.2074 | 7.2132 |
| (−0.051, 0.226, 0.057) | 3.0150 | 3.0149 | 7.2582 | 7.2669 |
| (0.004, 0.322, −0.011) | 3.0447 | 3.0447 | 7.2916 | 7.2926 |
| (−0.02, 0.325, 0.028) | 3.0406 | 3.0404 | 7.2981 | 7.2987 |
| (−0.012, 0.365, −0.071) | 3.0437 | 3.0436 | 7.2855 | 7.2836 |
| (−0.051, 0.392, 0.057) | 3.0172 | 3.0170 | 7.2907 | 7.2896 |
| (0.004, 0.322, 0.239) | 3.0447 | 3.0447 | 7.2971 | 7.2970 |
| (−0.02, 0.325, 0.278) | 3.0406 | 3.0404 | 7.3013 | 7.3018 |
| (−0.012, 0.365, 0.179) | 3.0437 | 3.0436 | 7.2913 | 7.2907 |
| (−0.051, 0.392, 0.307) | 3.0172 | 3.0170 | 7.2924 | 7.2912 |
| (0.004, 0.488, −0.011) | 3.0459 | 3.0459 | 7.2725 | 7.2726 |
| (−0.02, 0.491, 0.028) | 3.0418 | 3.0418 | 7.2729 | 7.2729 |
| (−0.012, −0.468, −0.071) | 3.0444 | 3.0444 | 7.2731 | 7.2735 |
| (−0.051, −0.441, 0.057) | 3.0177 | 3.0176 | 7.2704 | 7.2713 |
| (0.004, 0.488, 0.239) | 3.0459 | 3.0459 | 7.2732 | 7.2732 |
| (−0.02, 0.491, 0.278) | 3.0419 | 3.0418 | 7.2736 | 7.2735 |
| (−0.012, −0.468, 0.179) | 3.0444 | 3.0444 | 7.2720 | 7.2723 |
| (−0.051, −0.441, 0.307) | 3.0177 | 3.0177 | 7.2701 | 7.2707 |
| (0.004, 0.488, 0.489) | 3.0460 | 3.0459 | 7.2732 | 7.2732 |
| (−0.02, 0.491, −0.472) | 3.0419 | 3.0418 | 7.2734 | 7.2735 |
| (−0.012, −0.468, 0.429) | 3.0445 | 3.0444 | 7.2728 | 7.2732 |
| (−0.051, −0.441, −0.443) | 3.0177 | 3.0176 | 7.2724 | 7.2733 |
| (0.129, −0.012, −0.011) | 2.8767 | 2.8765 | 7.1338 | 7.1338 |
| (0.105, −0.009, 0.028) | 2.9273 | 2.9281 | 7.0952 | 7.0953 |
| (0.113, 0.032, −0.071) | 2.9121 | 2.9126 | 7.1096 | 7.1095 |
| (0.074, 0.059, 0.057) | 2.9840 | 2.9844 | 7.0609 | 7.0612 |

Over all the bands, weighted by how near each level is to its edge, the root mean square miss is 0.7 meV. The series doesn't overshoot the calculated edges.

### Valleys and band edges

A valley is a minimum of a band's distance from the gap. Minima with a barrier of under 15 meV between them count as one valley, which is placed at a point of symmetry if it holds one, and its depth is that of its lowest point. These lie within 0.3 eV of their edge. Copies are those that symmetry makes, less any that are joined in that way, and more copies or bands hold more carriers at the same energy.

| Carriers | k | Depth (eV) | Copies | Bands |
| --- | --- | --- | --- | --- |
| holes | (0, 0.5, 0.5) | 0.000 | 1 | 1 |
| electrons | (0, 0, 0) | 0.000 | 1 | 1 |
| electrons | (0, 0.5, 0) | 0.252 | 1 | 1 |
| electrons | (0, 0, 0.5) | 0.290 | 1 | 1 |

The highest valence band is 0.51 eV wide among the calculated points, and the lowest conduction band 0.50 eV.

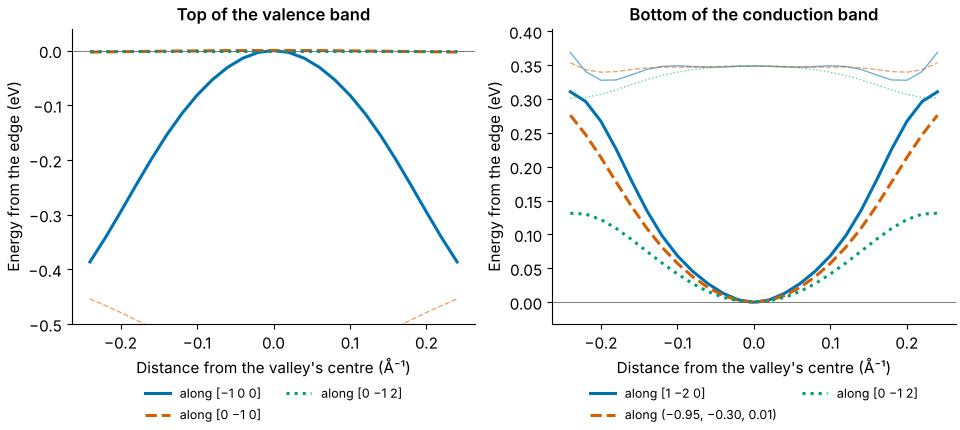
The interpolated bands of Dy5Al2N3F12 (S2) near each edge, in r²SCAN, along the three principal axes of that side's conductivity. Thick lines are the band at the edge, and thin ones any of the next three that come into view. The two panels have their own scales.

The band at the holes' edge, in eV from that edge, through k = (0, 0.5, 0.5):

| Distance (Å⁻¹) | Along [−1 0 0] | Along [0 −1 0] | Along [0 −1 2] |
| --- | --- | --- | --- |
| −0.24 | −0.3863 | −0.0028 | 0.0000 |
| −0.22 | −0.3425 | −0.0025 | 0.0000 |
| −0.20 | −0.2953 | −0.0022 | 0.0000 |
| −0.18 | −0.2467 | −0.0018 | 0.0000 |
| −0.16 | −0.1993 | −0.0015 | 0.0000 |
| −0.14 | −0.1551 | −0.0012 | 0.0000 |
| −0.12 | −0.1157 | −0.0009 | 0.0000 |
| −0.10 | −0.0817 | −0.0006 | 0.0000 |
| −0.08 | −0.0534 | −0.0004 | 0.0000 |
| −0.06 | −0.0307 | −0.0002 | 0.0000 |
| −0.04 | −0.0139 | −0.0001 | 0.0000 |
| −0.02 | −0.0035 | 0.0000 | 0.0000 |
| 0.00 | 0.0000 | 0.0000 | 0.0000 |
| 0.02 | −0.0035 | 0.0000 | 0.0000 |
| 0.04 | −0.0139 | −0.0001 | 0.0000 |
| 0.06 | −0.0307 | −0.0002 | 0.0000 |
| 0.08 | −0.0534 | −0.0004 | 0.0000 |
| 0.10 | −0.0817 | −0.0006 | 0.0000 |
| 0.12 | −0.1157 | −0.0009 | 0.0000 |
| 0.14 | −0.1551 | −0.0012 | 0.0000 |
| 0.16 | −0.1993 | −0.0015 | 0.0000 |
| 0.18 | −0.2467 | −0.0018 | 0.0000 |
| 0.20 | −0.2953 | −0.0022 | 0.0000 |
| 0.22 | −0.3425 | −0.0025 | 0.0000 |
| 0.24 | −0.3863 | −0.0028 | 0.0000 |

Its rise is its mean move away from the gap at ±0.04 Å⁻¹, and a parabola has m/mₑ = 3.81 eV Å² × k² over that rise. These masses are the fitted series' at this one point, and the next section's average over all the warm carriers.

| Along | Rise (meV) | Mass (mₑ) |
| --- | --- | --- |
| [−1 0 0] | 13.90 | 0.44 |
| [0 −1 0] | 0.10 | flat |
| [0 −1 2] | 0.00 | flat |

The band at the electrons' edge, in eV from that edge, through k = (0, 0, 0):

| Distance (Å⁻¹) | Along [1 −2 0] | Along (−0.95, −0.30, 0.01) | Along [0 −1 2] |
| --- | --- | --- | --- |
| −0.24 | 0.3107 | 0.2761 | 0.1314 |
| −0.22 | 0.2964 | 0.2474 | 0.1301 |
| −0.20 | 0.2671 | 0.2137 | 0.1220 |
| −0.18 | 0.2258 | 0.1774 | 0.1089 |
| −0.16 | 0.1794 | 0.1416 | 0.0927 |
| −0.14 | 0.1353 | 0.1091 | 0.0751 |
| −0.12 | 0.0980 | 0.0811 | 0.0578 |
| −0.10 | 0.0686 | 0.0574 | 0.0417 |
| −0.08 | 0.0456 | 0.0376 | 0.0274 |
| −0.06 | 0.0273 | 0.0216 | 0.0157 |
| −0.04 | 0.0130 | 0.0098 | 0.0071 |
| −0.02 | 0.0034 | 0.0025 | 0.0018 |
| 0.00 | 0.0000 | 0.0000 | 0.0000 |
| 0.02 | 0.0034 | 0.0025 | 0.0018 |
| 0.04 | 0.0130 | 0.0098 | 0.0071 |
| 0.06 | 0.0273 | 0.0216 | 0.0157 |
| 0.08 | 0.0456 | 0.0376 | 0.0274 |
| 0.10 | 0.0686 | 0.0574 | 0.0417 |
| 0.12 | 0.0980 | 0.0811 | 0.0578 |
| 0.14 | 0.1353 | 0.1091 | 0.0751 |
| 0.16 | 0.1794 | 0.1416 | 0.0927 |
| 0.18 | 0.2258 | 0.1774 | 0.1089 |
| 0.20 | 0.2671 | 0.2137 | 0.1220 |
| 0.22 | 0.2964 | 0.2474 | 0.1301 |
| 0.24 | 0.3107 | 0.2761 | 0.1314 |

Its rises and masses are found in the same way.

| Along | Rise (meV) | Mass (mₑ) |
| --- | --- | --- |
| [1 −2 0] | 13.00 | 0.47 |
| (−0.95, −0.30, 0.01) | 9.80 | 0.62 |
| [0 −1 2] | 7.10 | 0.86 |

### Effective masses

The mass that counts for conduction averages over every valley and band that the carriers occupy. With one time τ between collisions, σ = ne²τ/m, so the calculated σ/τ and n give the tensor 1/m without any knowledge of τ.

For holes at 300 K, BoltzTraP2 returned these densities and conductivities, with σ/τ in 10¹⁶ S/(m s):

| Fermi level into the band (eV) | Holes per cm³ | xx | xy | xz | yy | yz | zz |
| --- | --- | --- | --- | --- | --- | --- | --- |
| −0.260 | 1.18×10¹⁶ | 0.0717 | 0.0000 | 0.0000 | 0.0000 | 0.0000 | 0.0000 |
| −0.240 | 2.55×10¹⁶ | 0.1555 | −0.0001 | −0.0001 | 0.0001 | 0.0000 | 0.0000 |
| −0.220 | 5.53×10¹⁶ | 0.3370 | −0.0001 | −0.0002 | 0.0001 | 0.0000 | 0.0000 |
| −0.200 | 1.20×10¹⁷ | 0.7303 | −0.0003 | −0.0003 | 0.0002 | 0.0000 | 0.0000 |
| −0.180 | 2.60×10¹⁷ | 1.5824 | −0.0006 | −0.0007 | 0.0005 | 0.0000 | 0.0000 |
| −0.160 | 5.63×10¹⁷ | 3.4276 | −0.0014 | −0.0016 | 0.0012 | 0.0000 | 0.0000 |
| −0.140 | 1.22×10¹⁸ | 7.4180 | −0.0030 | −0.0034 | 0.0025 | 0.0000 | 0.0000 |
| −0.120 | 2.63×10¹⁸ | 16.0245 | −0.0064 | −0.0074 | 0.0054 | 0.0000 | 0.0000 |
| −0.100 | 5.66×10¹⁸ | 34.4799 | −0.0138 | −0.0159 | 0.0115 | 0.0000 | 0.0001 |
| −0.080 | 1.21×10¹⁹ | 73.5714 | −0.0297 | −0.0338 | 0.0242 | 0.0000 | 0.0001 |
| −0.060 | 2.54×10¹⁹ | 154.2850 | −0.0633 | −0.0710 | 0.0491 | 0.0000 | 0.0003 |
| −0.040 | 5.15×10¹⁹ | 312.6830 | −0.1324 | −0.1439 | 0.0936 | 0.0001 | 0.0006 |
| −0.020 | 9.85×10¹⁹ | 596.0050 | −0.2650 | −0.2742 | 0.1593 | 0.0001 | 0.0011 |

Between those rows, the 1.0×10¹⁷ holes per cm³ of a net doping of 10¹⁷ have this σ/τ, in the same unit:

```
    0.6092    -0.0002    -0.0003
   -0.0002     0.0002     0.0000
   -0.0003     0.0000     0.0000
```

Dividing by ne²/mₑ = 0.2818, also in that unit, gives 1/m in 1/mₑ:

```
    2.162    -0.001    -0.001
   -0.001     0.001     0.000
   -0.001     0.000     0.000
```

Its principal masses are 0.46 along [1 0 0], over 30 along [0 1 0] and over 30 along [0 −1 2]. The conductivity mass of grains side by side is their harmonic mean, 1.39 mₑ. The Fermi level lies 0.205 eV from the edge, inside the gap, where one parabolic band of free electrons would hold 9.14×10¹⁵ per cm³. The density-of-states mass is therefore (1.00×10¹⁷/9.14×10¹⁵)^(2/3) = 4.93 mₑ.

With four different tenths of the k-points left out of the fit, though never the two at the edges, the conductivity mass is 1.385, 1.386, 1.387 and 1.386. Its largest change, 0.0026 mₑ, is taken as the error from the sampling.

For electrons at 300 K, BoltzTraP2 returned these densities and conductivities, with σ/τ in 10¹⁶ S/(m s):

| Fermi level into the band (eV) | Electrons per cm³ | xx | xy | xz | yy | yz | zz |
| --- | --- | --- | --- | --- | --- | --- | --- |
| −0.180 | 1.36×10¹⁶ | 0.0561 | −0.0039 | 0.0000 | 0.0673 | −0.0005 | 0.0357 |
| −0.160 | 2.95×10¹⁶ | 0.1215 | −0.0084 | −0.0001 | 0.1458 | −0.0011 | 0.0774 |
| −0.140 | 6.38×10¹⁶ | 0.2631 | −0.0182 | −0.0002 | 0.3158 | −0.0023 | 0.1676 |
| −0.120 | 1.38×10¹⁷ | 0.5694 | −0.0394 | −0.0005 | 0.6833 | −0.0050 | 0.3627 |
| −0.100 | 2.98×10¹⁷ | 1.2295 | −0.0851 | −0.0011 | 1.4755 | −0.0107 | 0.7829 |
| −0.080 | 6.42×10¹⁷ | 2.6435 | −0.1828 | −0.0024 | 3.1722 | −0.0231 | 1.6819 |
| −0.060 | 1.37×10¹⁸ | 5.6325 | −0.3893 | −0.0053 | 6.7577 | −0.0494 | 3.5774 |
| −0.040 | 2.87×10¹⁸ | 11.7868 | −0.8132 | −0.0117 | 14.1364 | −0.1038 | 7.4590 |
| −0.020 | 5.82×10¹⁸ | 23.8562 | −1.6397 | −0.0262 | 28.5992 | −0.2123 | 14.9875 |
| 0.000 | 1.12×10¹⁹ | 45.7388 | −3.1187 | −0.0588 | 54.8308 | −0.4139 | 28.3461 |
| +0.020 | 2.01×10¹⁹ | 81.4692 | −5.4707 | −0.1286 | 97.8333 | −0.7526 | 49.3168 |
| +0.040 | 3.33×10¹⁹ | 133.6350 | −8.7523 | −0.2612 | 161.3510 | −1.2456 | 77.9540 |
| +0.060 | 5.13×10¹⁹ | 202.7100 | −12.8562 | −0.4734 | 247.2840 | −1.8316 | 112.0220 |
| +0.080 | 7.40×10¹⁹ | 287.5810 | −17.7283 | −0.7592 | 355.9110 | −2.3285 | 147.4740 |

Between those rows, the 1.0×10¹⁷ electrons per cm³ of a net doping of 10¹⁷ have this σ/τ, in the same unit:

```
    0.4122    -0.0285    -0.0004
   -0.0285     0.4947    -0.0036
   -0.0004    -0.0036     0.2626
```

Dividing by ne²/mₑ = 0.2818, also in that unit, gives 1/m in 1/mₑ:

```
    1.463    -0.101    -0.001
   -0.101     1.756    -0.013
   -0.001    -0.013     0.932
```

Its principal masses are 0.56 along [−1 2 0], 0.70 along (0.95, 0.30, −0.01) and 1.1 along [0 −1 2]. The conductivity mass of grains side by side is their harmonic mean, 0.723 mₑ. The Fermi level lies 0.128 eV from the edge, inside the gap, where one parabolic band of free electrons would hold 1.75×10¹⁷ per cm³. The density-of-states mass is therefore (1.00×10¹⁷/1.75×10¹⁷)^(2/3) = 0.690 mₑ.

With four different tenths of the k-points left out of the fit, though never the two at the edges, the conductivity mass is 0.7237, 0.7237, 0.7228 and 0.7221. Its largest change, 9.1×10⁻⁴ mₑ, is taken as the error from the sampling. BoltzTraP2's four fits and sums, for both carriers, took 19 s on 4 CPUs (AMD EPYC).

Hotter carriers reach further from the edge, where a band is no longer a parabola and other valleys begin:

| Carriers | T (K) | Lightest | Middle | Heaviest | Conductivity mass | Density-of-states mass |
| --- | --- | --- | --- | --- | --- | --- |
| holes | 300 | 0.463 | over 30 | over 30 | 1.39 | 4.93 |
| holes | 600 | 0.485 | over 30 | over 30 | 1.45 | 3.22 |
| holes | 900 | 0.525 | over 30 | over 30 | 1.57 | 2.54 |
| electrons | 300 | 0.559 | 0.699 | 1.07 | 0.723 | 0.690 |
| electrons | 600 | 0.694 | 0.882 | 1.81 | 0.959 | 0.811 |
| electrons | 900 | 1.06 | 1.36 | 3.66 | 1.54 | 1.05 |

### The undoped crystal

A band holds carriers as N = 2(m kT/2πħ²)^(3/2) levels at its edge would, with m the density-of-states mass above. Heat then excites nᵢ = √(N_c N_v) exp(−E_g/2kT) of each kind. The gap is 3.963 eV, as these bands have it, with no hybrid's correction, which may make nᵢ too high, and is kept at its value for atoms at rest.

| T (K) | N_c (per cm³) | N_v (per cm³) | E_g/2kT | nᵢ (per cm³) | Fermi level above the valence top (eV) |
| --- | --- | --- | --- | --- | --- |
| 300 | 1.44×10¹⁹ | 2.75×10²⁰ | 76.65 | 3.24×10⁻¹⁴ | 2.020 |
| 600 | 5.19×10¹⁹ | 4.10×10²⁰ | 38.32 | 3310 | 2.035 |
| 900 | 1.40×10²⁰ | 5.27×10²⁰ | 25.55 | 2.17×10⁹ | 2.033 |

### The Hall effect

With one kind of carrier alone, a Hall measurement gives n/r in place of the carriers' density n. With one time between collisions, the factor r is 1 for a single parabolic band, and departs from it where bands are warped or where light and heavy carriers conduct together. The sums were taken on a mesh of 99×75×35. For each carrier, S is the sum of v²(−∂f/∂E) along an axis, in 1/mₑ, and A is that of the slopes times the band's curvature in the plane of two axes, in 1/mₑ². For a field along axis 3, r₃ = A₁₂/(S₁S₂), and likewise for the others. None is given where the carriers would have to move along an axis with a mass over 3, since they would hop. A time that changes with energy would raise r. The fit and these sums took 7 s on 16 CPUs (Intel Xeon).

For electrons, axes 1, 2 and 3 lie along [1 −2 0], (−0.95, −0.30, 0.01) and [0 −1 2].

| T (K) | Per cm³ | S₁ | S₂ | S₃ | A₂₃ | A₁₃ | A₁₂ | r₁ | r₂ | r₃ |
| --- | --- | --- | --- | --- | --- | --- | --- | --- | --- | --- |
| 300 | 10¹⁷ | 1.787 | 1.431 | 0.9315 | 1.352 | 1.680 | 2.566 | 1.01 | 1.01 | 1.00 |
| 300 | 10¹⁹ | 1.768 | 1.419 | 0.9007 | 1.299 | 1.608 | 2.517 | 1.02 | 1.01 | 1.00 |
| 300 | 10²⁰ | 1.712 | 1.333 | 0.6307 | 0.8886 | 1.120 | 2.316 | 1.06 | 1.04 | 1.02 |
| 600 | 10¹⁷ | 1.442 | 1.134 | 0.5517 | 0.7752 | 0.9704 | 1.885 | 1.24 | 1.22 | 1.15 |
| 600 | 10¹⁹ | 1.424 | 1.119 | 0.5319 | 0.7453 | 0.9337 | 1.850 | 1.25 | 1.23 | 1.16 |
| 600 | 10²⁰ | 1.266 | 0.9844 | 0.3842 | 0.5248 | 0.6644 | 1.554 | 1.39 | 1.37 | 1.25 |
| 900 | 10¹⁷ | 0.9423 | 0.7371 | 0.2737 | 0.3679 | 0.4648 | 1.079 | 1.82 | 1.80 | 1.55 |
| 900 | 10¹⁹ | 0.9317 | 0.7285 | 0.2669 | 0.3577 | 0.4522 | 1.061 | 1.84 | 1.82 | 1.56 |
| 900 | 10²⁰ | 0.8447 | 0.6590 | 0.2149 | 0.2812 | 0.3576 | 0.9179 | 1.99 | 1.97 | 1.65 |

### Limits

A mass's error bar is its largest change when a tenth of the k-points is left out of the fit. That covers the sampling alone, and not the functional or the model. Along [0 1 0] and [0 −1 2] the holes' mass is over 3, so their motion that way would be by hopping, and band transport's values along it aren't to be believed. Spin–orbit coupling is left out of S2, though heavy elements make up much of a band edge in the run that relaxed the cell, so that side's mass is uncertain. The 4f electrons are held in the core, so their levels and moments, which may trap or scatter carriers, are left out. No Boltzmann mobility is given. It would need the static permittivity and the elastic constants of this cell from DFT. Whether the crystal can be doped is a question for its defects.
